# Simulated properties of MgAlAt5, polymorph S4

The nominal charges in MgAlAt5 are Mg +2, Al +3 and At -1. A structure search gave the polymorphs and their orderings their names. PET-MAD and PET-OMat are open learned potentials, and are named wherever they're used. Our DFT code, like VASP, is a plane-wave DFT code. These logs supplement a report on the compound, whose other calculations supply the inputs that aren't derived here.

S4, an ordered state, as relaxed in r²SCAN+rVV10 with no U, in fractional coordinates:
P1; a 7.393, b 8.708, c 18.420, α 83.2, β 78.8, γ 89.9
Mg 0.974 0.785 0.999
Mg 0.975 0.285 0.000
Mg 0.475 0.035 0.000
Mg 0.474 0.536 0.999
Al 0.139 0.703 0.364
Al 0.508 0.867 0.636
Al 0.641 0.434 0.364
Al 0.007 0.136 0.636
At 0.051 0.648 0.506
At 0.828 0.709 0.300
At 0.689 0.811 0.903
At 0.189 0.060 0.904
At 0.624 0.614 0.701
At 0.761 0.512 0.095
At 0.558 0.921 0.495
At 0.819 0.214 0.299
At 0.121 0.357 0.701
At 0.261 0.760 0.096
At 0.553 0.419 0.506
At 0.329 0.460 0.301
At 0.187 0.559 0.902
At 0.687 0.310 0.903
At 0.134 0.861 0.700
At 0.261 0.262 0.097
At 0.059 0.151 0.495
At 0.317 0.955 0.299
At 0.633 0.112 0.699
At 0.762 0.011 0.097
Mg has 6 At at 3.00–3.05 Å; Al has 4 At at 2.55–2.78 Å.
By those neighbours, the Mg polyhedra share edges with one another and form sheets; the Al polyhedra share corners with one another and form chains. All the bonds between cations and anions together form chains and sheets.

A calculation below may use another cell or other axes, or relax the structure again.

## Charges and bonding of MgAlAt5 in polymorph S4

It is one ordered structure, in space group P1.

Bader's analysis divides space at the surfaces across which the electron density has no gradient, so that each nucleus has a basin. The basins were found in the density of all electrons, rebuilt from the projector-augmented waves, with the weights of Yu and Trinkle in critic2. The smooth valence density was then added up in them, since a grid can't resolve the cusps at the nuclei.

The cell has 28 atoms, and these vectors in Å, which fix the axes x, y and z and all fractional coordinates: a₁ = (7.3933, 0.0094, 0.0178); a₂ = (0.0046, 8.7078, 0.0035); a₃ = (-3.6203, -2.1821, 17.9287). The density is that of r²SCAN+rVV10 in VASP at 600 eV, on a 3×2×1 mesh of k-points, and is tabulated on a grid of 128×150×320 points.

```
       N       E                     dE             d eps       ncg     rms          rms(c)
DAV:   1    -0.124628809295E+04   -0.12463E+04   -0.64264E+00  2320   0.125E+01    0.283E+00
DAV:   2    -0.124620090382E+04    0.87189E-01   -0.73548E-01  2920   0.482E+00    0.204E+00
DAV:   3    -0.124619688065E+04    0.40232E-02   -0.33386E-01  2832   0.206E+00    0.740E-01
DAV:   4    -0.124619390480E+04    0.29758E-02   -0.65778E-02  2720   0.145E+00    0.739E-01
DAV:   5    -0.124619506658E+04   -0.11618E-02   -0.10304E-02  2656   0.665E-01    0.520E-01
DAV:   6    -0.124619497746E+04    0.89115E-04   -0.33076E-03  2712   0.373E-01    0.347E-01
DAV:   7    -0.124619502478E+04   -0.47318E-04   -0.10540E-03  2920   0.332E-01    0.347E-01
DAV:   8    -0.124619487860E+04    0.14618E-03   -0.48268E-04  2680   0.233E-01    0.156E-01
DAV:   9    -0.124619488550E+04   -0.68986E-05   -0.72267E-05  2096   0.568E-02
   1 F= -.12461949E+04 E0= -.12461949E+04  d E =-.349341E-24
```

This is critic2's table, with the atoms in order of atomic number. Volumes are in bohr³, each of 0.14818 Å³. The last column has the valence electrons in each basin, and the columns cp, ncp and mult, which label the sites, aren't used. Nor are Pop and Lap, the sums of the whole density and its Laplacian, which the cusps spoil.

```
* Integrated atomic properties
# Integrable properties 1 to 4
# Id   cp   ncp   Name  Z   mult     Volume            Pop             Lap          electrons
  1    1    1      Mg   12  --   4.91615318E+01  1.03577185E+01  4.11610079E-01  3.98856448E-01
  2    2    2      Mg   12  --   4.93136485E+01  1.05296918E+01  5.59331125E-01  3.98347783E-01
  3    3    3      Mg   12  --   4.92836080E+01  1.03955861E+01  9.23443382E-01  3.98565033E-01
  4    4    4      Mg   12  --   4.92530923E+01  1.02933097E+01  6.65373898E-01  3.98697028E-01
  5    5    5      Al   13  --   6.00852320E+01  1.08985817E+01  6.92445534E-02  1.03854582E+00
  6    6    6      Al   13  --   6.05864551E+01  1.10490487E+01 -8.83861531E-02  1.04036403E+00
  7    7    7      Al   13  --   6.07223117E+01  1.10367344E+01  1.05083551E-01  1.04356496E+00
  8    8    8      Al   13  --   6.09360889E+01  1.09570290E+01  3.57283734E-01  1.04328594E+00
  9    9    9      At   85  --   3.66941370E+02  8.22568770E+01  3.12588698E-01  1.76383956E+01
  10   10   10     At   85  --   3.62030169E+02  8.87378469E+01 -2.32502785E+00  1.76670777E+01
  11   11   11     At   85  --   3.60422681E+02  8.48920079E+01 -4.17874280E-01  1.78032135E+01
  12   12   12     At   85  --   3.59930266E+02  9.01105961E+01  5.64420075E-01  1.78028129E+01
  13   13   13     At   85  --   3.87155996E+02  9.13486314E+01 -1.76558412E+00  1.76508860E+01
  14   14   14     At   85  --   3.58205270E+02  8.02757447E+01  1.24431823E+00  1.78031892E+01
  15   15   15     At   85  --   3.67507756E+02  8.09834830E+01 -4.39571089E-01  1.76378449E+01
  16   16   16     At   85  --   3.88514329E+02  8.43619108E+01  8.36780534E-01  1.76499931E+01
  17   17   17     At   85  --   3.87366402E+02  7.92067544E+01 -6.16477324E-01  1.76504748E+01
  18   18   18     At   85  --   3.58457598E+02  8.14583464E+01  7.10867403E-02  1.78032269E+01
  19   19   19     At   85  --   3.66951801E+02  8.74756599E+01  9.32025893E-01  1.76373328E+01
  20   20   20     At   85  --   3.62751368E+02  9.29172775E+01 -1.41272804E+00  1.76683790E+01
  21   21   21     At   85  --   3.61476059E+02  9.24379802E+01  4.13515812E-01  1.78012601E+01
  22   22   22     At   85  --   3.61206738E+02  8.50331455E+01 -1.00511037E+00  1.78009763E+01
  23   23   23     At   85  --   3.61052048E+02  9.36925510E+01 -6.40689902E-01  1.76661273E+01
  24   24   24     At   85  --   3.63446738E+02  8.33930233E+01  1.71077694E+00  1.78010172E+01
  25   25   25     At   85  --   3.67242515E+02  8.01786177E+01 -3.02271268E-01  1.76377042E+01
  26   26   26     At   85  --   3.88654649E+02  8.08145052E+01  1.58674583E-01  1.76514482E+01
  27   27   27     At   85  --   3.60947719E+02  8.28845701E+01  2.47360058E-01  1.76674143E+01
  28   28   28     At   85  --   3.63732775E+02  8.23338277E+01 -5.69197485E-01  1.78009994E+01
------------------------------------------------------------------------------------------------
  Sum                            7.79333621E+03  1.79031106E+03 -1.02655662E-10  3.60000000E+02
```

critic2 took 27.7 s, reading the grids included, with 16 threads (AMD EPYC).

The basins hold 360.000 of the cell's 360 valence electrons, and fill 1154.85 of its 1154.85 Å³. An atom's charge is the valence count that the calculation gives it, less the electrons N in its basin. Its radius is that of a sphere of the basin's volume.

| Site | Atoms | Fractional position | Valence | N | Charge (e) | Volume (Å³) | Radius (Å) |
| --- | --- | --- | --- | --- | --- | --- | --- |
| Mg1 | 1 | 0.026 0.215 0.999 | 2 | 0.399 | +1.601 | 7.29 | 1.20 |
| Mg2 | 1 | 0.025 0.715 0.000 | 2 | 0.398 | +1.602 | 7.31 | 1.20 |
| Mg3 | 1 | 0.525 0.965 0.000 | 2 | 0.399 | +1.601 | 7.30 | 1.20 |
| Mg4 | 1 | 0.526 0.464 0.999 | 2 | 0.399 | +1.601 | 7.30 | 1.20 |
| Al1 | 1 | 0.861 0.297 0.364 | 3 | 1.038 | +1.962 | 8.90 | 1.29 |
| Al2 | 1 | 0.492 0.133 0.636 | 3 | 1.040 | +1.960 | 8.98 | 1.29 |
| Al3 | 1 | 0.359 0.566 0.364 | 3 | 1.044 | +1.956 | 9.00 | 1.29 |
| Al4 | 1 | 0.993 0.864 0.636 | 3 | 1.043 | +1.957 | 9.03 | 1.29 |
| At1 | 1 | 0.949 0.352 0.506 | 17 | 17.638 | -0.638 | 54.38 | 2.35 |
| At2 | 1 | 0.172 0.291 0.300 | 17 | 17.667 | -0.667 | 53.65 | 2.34 |
| At3 | 1 | 0.311 0.189 0.903 | 17 | 17.803 | -0.803 | 53.41 | 2.34 |
| At4 | 1 | 0.811 0.940 0.904 | 17 | 17.803 | -0.803 | 53.34 | 2.34 |
| At5 | 1 | 0.376 0.386 0.701 | 17 | 17.651 | -0.651 | 57.37 | 2.39 |
| At6 | 1 | 0.239 0.488 0.095 | 17 | 17.803 | -0.803 | 53.08 | 2.33 |
| At7 | 1 | 0.442 0.079 0.495 | 17 | 17.638 | -0.638 | 54.46 | 2.35 |
| At8 | 1 | 0.181 0.786 0.299 | 17 | 17.650 | -0.650 | 57.57 | 2.40 |
| At9 | 1 | 0.879 0.643 0.701 | 17 | 17.651 | -0.651 | 57.40 | 2.39 |
| At10 | 1 | 0.739 0.240 0.096 | 17 | 17.803 | -0.803 | 53.12 | 2.33 |
| At11 | 1 | 0.447 0.581 0.506 | 17 | 17.637 | -0.637 | 54.38 | 2.35 |
| At12 | 1 | 0.671 0.540 0.301 | 17 | 17.668 | -0.668 | 53.75 | 2.34 |
| At13 | 1 | 0.813 0.441 0.902 | 17 | 17.801 | -0.801 | 53.57 | 2.34 |
| At14 | 1 | 0.313 0.690 0.903 | 17 | 17.801 | -0.801 | 53.53 | 2.34 |
| At15 | 1 | 0.866 0.139 0.700 | 17 | 17.666 | -0.666 | 53.50 | 2.34 |
| At16 | 1 | 0.739 0.738 0.097 | 17 | 17.801 | -0.801 | 53.86 | 2.34 |
| At17 | 1 | 0.941 0.849 0.495 | 17 | 17.638 | -0.638 | 54.42 | 2.35 |
| At18 | 1 | 0.683 0.045 0.299 | 17 | 17.651 | -0.651 | 57.59 | 2.40 |
| At19 | 1 | 0.367 0.888 0.699 | 17 | 17.667 | -0.667 | 53.49 | 2.34 |
| At20 | 1 | 0.238 0.989 0.097 | 17 | 17.801 | -0.801 | 53.90 | 2.34 |

For an error bar the charges were found again in r²SCAN with lighter settings: 500 eV, a 2×2×1 mesh, a grid of 108×120×256 points and no rVV10.

```
* Integrated atomic properties
# Integrable properties 1 to 4
# Id   cp   ncp   Name  Z   mult     Volume            Pop             Lap          electrons
  1    1    1      Mg   12  --   4.93051113E+01  1.05921147E+01  7.13824249E-02  3.99132718E-01
  2    2    2      Mg   12  --   4.94485273E+01  1.04035019E+01  5.85386550E-01  3.98467596E-01
  3    3    3      Mg   12  --   4.94193671E+01  1.03963226E+01  4.00243840E-01  3.98718443E-01
  4    4    4      Mg   12  --   4.93945778E+01  1.04582558E+01  1.19039069E+00  3.98925541E-01
  5    5    5      Al   13  --   6.00654464E+01  1.10667375E+01 -3.99533008E-01  1.03915658E+00
  6    6    6      Al   13  --   6.05765607E+01  1.15369335E+01 -5.69441966E-01  1.04079717E+00
  7    7    7      Al   13  --   6.06792396E+01  1.11193838E+01 -9.91293245E-02  1.04378947E+00
  8    8    8      Al   13  --   6.09229668E+01  1.10939113E+01 -1.62883458E+00  1.04359885E+00
  9    9    9      At   85  --   3.66849211E+02  7.88330629E+01  4.63000186E-01  1.76372429E+01
  10   10   10     At   85  --   3.62234505E+02  8.31687453E+01 -1.48002769E+00  1.76671144E+01
  11   11   11     At   85  --   3.60353596E+02  7.97183833E+01  1.19560887E+00  1.78029557E+01
  12   12   12     At   85  --   3.59868063E+02  7.92187042E+01  1.82455635E+00  1.78026645E+01
  13   13   13     At   85  --   3.87061238E+02  7.88424455E+01 -1.04473799E-01  1.76513746E+01
  14   14   14     At   85  --   3.58120960E+02  7.87426337E+01  1.59882148E+00  1.78030081E+01
  15   15   15     At   85  --   3.67422743E+02  7.87165764E+01  3.57157395E-01  1.76370186E+01
  16   16   16     At   85  --   3.88440140E+02  7.84271202E+01  7.48924667E-01  1.76506684E+01
  17   17   17     At   85  --   3.87291149E+02  8.12074510E+01 -1.11204978E-01  1.76512361E+01
  18   18   18     At   85  --   3.58371389E+02  7.96771965E+01 -2.75051036E-01  1.78030072E+01
  19   19   19     At   85  --   3.66866913E+02  7.86660770E+01 -3.20449758E-01  1.76363865E+01
  20   20   20     At   85  --   3.62976661E+02  8.17009608E+01  4.98866644E-01  1.76685558E+01
  21   21   21     At   85  --   3.61392041E+02  9.64983209E+01 -3.03346819E+00  1.78011505E+01
  22   22   22     At   85  --   3.61123760E+02  8.59627287E+01 -6.64481124E-01  1.78008334E+01
  23   23   23     At   85  --   3.61241509E+02  7.96148492E+01 -4.42597497E-01  1.76660002E+01
  24   24   24     At   85  --   3.63379051E+02  8.23520044E+01 -8.68204880E-01  1.78009432E+01
  25   25   25     At   85  --   3.67153817E+02  8.25226411E+01  5.44987689E-01  1.76368995E+01
  26   26   26     At   85  --   3.88575056E+02  7.93539170E+01  8.09802442E-01  1.76520950E+01
  27   27   27     At   85  --   3.61136178E+02  8.04794912E+01  6.36404788E-01  1.76673221E+01
  28   28   28     At   85  --   3.63666438E+02  8.13690370E+01 -9.28636190E-01  1.78009329E+01
------------------------------------------------------------------------------------------------
  Sum                            7.79333621E+03  1.71173951E+03  6.58773036E-12  3.59999996E+02
```

critic2 took 12.9 s, reading the grids included, with 16 threads (AMD EPYC).

Then they were found with those settings in the hybrid HSE06.

```
       N       E                     dE             d eps       ncg     rms          rms(c)
DAV:   1    -0.815023571635E+02   -0.81502E+02   -0.57667E+00  2384   0.105E+01    0.102E+01
DAV:   2    -0.815405574045E+02   -0.38200E-01   -0.25847E-01  2992   0.325E+00    0.982E+00
DAV:   3    -0.815367884576E+02    0.37689E-02   -0.16518E-02  2048   0.814E-01    0.858E+00
DAV:   4    -0.815340173715E+02    0.27711E-02   -0.23215E-03  1328   0.359E-01    0.664E+00
DAV:   5    -0.815327852413E+02    0.12321E-02   -0.28189E-03  1312   0.207E-01    0.503E+00
DAV:   6    -0.815322918696E+02    0.49337E-03   -0.62123E-04  1000   0.198E-01    0.379E+00
DAV:   7    -0.815320711099E+02    0.22076E-03   -0.67541E-04   912   0.206E-01    0.285E+00
DAV:   8    -0.815320170332E+02    0.54077E-04   -0.66865E-04   912   0.186E-01    0.214E+00
DAV:   9    -0.815320356845E+02   -0.18651E-04   -0.58856E-04   896   0.182E-01    0.161E+00
DAV:  10    -0.815320828156E+02   -0.47131E-04   -0.50118E-04   912   0.162E-01    0.120E+00
DAV:  11    -0.815321359413E+02   -0.53126E-04   -0.41923E-04   896   0.143E-01    0.902E-01
DAV:  12    -0.815321822082E+02   -0.46267E-04   -0.31877E-04   896   0.133E-01    0.671E-01
DAV:  13    -0.815322200672E+02   -0.37859E-04   -0.25348E-04   896   0.105E-01    0.503E-01
DAV:  14    -0.815322474419E+02   -0.27375E-04   -0.18059E-04   896   0.104E-01
   1 F= -.81532247E+02 E0= -.81532247E+02  d E =-.128918E-20
```

```
* Integrated atomic properties
# Integrable properties 1 to 4
# Id   cp   ncp   Name  Z   mult     Volume            Pop             Lap          electrons
  1    1    1      Mg   12  --   5.01595548E+01  1.06121208E+01  2.36114995E-01  4.18007378E-01
  2    2    2      Mg   12  --   5.03095147E+01  1.04235440E+01  8.75422499E-01  4.17386342E-01
  3    3    3      Mg   12  --   5.02808778E+01  1.04163772E+01  3.71986623E-01  4.17644598E-01
  4    4    4      Mg   12  --   5.02524384E+01  1.04782780E+01  1.74682817E+00  4.17820598E-01
  5    5    5      Al   13  --   6.09544788E+01  1.10849077E+01 -3.61627182E-01  1.05714947E+00
  6    6    6      Al   13  --   6.14771362E+01  1.15551103E+01 -5.59234258E-01  1.05878458E+00
  7    7    7      Al   13  --   6.15600144E+01  1.11374014E+01 -6.99821588E-02  1.06163482E+00
  8    8    8      Al   13  --   6.18198762E+01  1.11119814E+01 -1.56831019E+00  1.06150102E+00
  9    9    9      At   85  --   3.66418387E+02  7.88248013E+01  5.01277284E-01  1.76294283E+01
  10   10   10     At   85  --   3.62064595E+02  8.31636449E+01 -1.58923664E+00  1.76626317E+01
  11   11   11     At   85  --   3.59910131E+02  7.97085470E+01  1.07972656E+00  1.77925469E+01
  12   12   12     At   85  --   3.59414674E+02  7.92088703E+01  1.79384171E+00  1.77921744E+01
  13   13   13     At   85  --   3.86808149E+02  7.88375670E+01 -1.53452554E-01  1.76474054E+01
  14   14   14     At   85  --   3.57643929E+02  7.87325880E+01  1.45445300E+00  1.77923597E+01
  15   15   15     At   85  --   3.67013061E+02  7.87084566E+01  3.72148185E-01  1.76293577E+01
  16   16   16     At   85  --   3.88212220E+02  7.84223181E+01  8.30815959E-01  1.76468631E+01
  17   17   17     At   85  --   3.87048476E+02  8.12027424E+01 -2.54459686E-01  1.76473362E+01
  18   18   18     At   85  --   3.57898520E+02  7.96671899E+01 -3.55810601E-01  1.77923764E+01
  19   19   19     At   85  --   3.66446544E+02  7.86578547E+01 -3.09043918E-01  1.76286315E+01
  20   20   20     At   85  --   3.62816932E+02  8.16959937E+01  4.33764038E-01  1.76641600E+01
  21   21   21     At   85  --   3.60938751E+02  9.64885165E+01 -3.20393017E+00  1.77910241E+01
  22   22   22     At   85  --   3.60670961E+02  8.59531045E+01 -8.20923843E-01  1.77907077E+01
  23   23   23     At   85  --   3.61034533E+02  7.96094757E+01 -4.71700706E-01  1.76612021E+01
  24   24   24     At   85  --   3.62933641E+02  8.23424103E+01 -9.22959454E-01  1.77908832E+01
  25   25   25     At   85  --   3.66758128E+02  8.25146557E+01  4.24179445E-01  1.76293818E+01
  26   26   26     At   85  --   3.88333827E+02  7.93490748E+01  8.05697585E-01  1.76481534E+01
  27   27   27     At   85  --   3.60937439E+02  8.04741290E+01  5.84206549E-01  1.76625681E+01
  28   28   28     At   85  --   3.63219424E+02  8.13594807E+01 -8.69791250E-01  1.77908754E+01
------------------------------------------------------------------------------------------------
  Sum                            7.79333621E+03  1.71174114E+03 -9.55169277E-12  3.59999996E+02
```

The error bar is the root of the sum of the squares of the two changes in each element's mean. It covers the settings and the choice between these two functionals, and not the choice of how to divide space.

| Element | First run (e) | Lighter settings (e) | HSE06 (e) | ± |
| --- | --- | --- | --- | --- |
| Mg | +1.601 | +1.601 | +1.582 | 0.019 |
| Al | +1.959 | +1.958 | +1.940 | 0.018 |
| At | -0.712 | -0.712 | -0.705 | 0.007 |

Hirshfeld's rule divides space otherwise. It shares the density at each point among the atoms in proportion to their free, neutral densities, and usually gives smaller charges. Here it was applied to the smooth valence density of the first run.

```
* Integrated atomic properties
# Integrable properties 1 to 4
# Id   cp   ncp   Name  Z   mult     Volume            Pop             Lap          electrons
  1    1    1      Mg   12  --   1.58576016E+02  1.17520737E+01  1.60366107E+00  1.80943265E+00
  2    2    2      Mg   12  --   1.58834524E+02  1.19198219E+01  1.60297895E+00  1.80458519E+00
  3    3    3      Mg   12  --   1.58898020E+02  1.17874135E+01  1.60302738E+00  1.80651054E+00
  4    4    4      Mg   12  --   1.58768966E+02  1.16853632E+01  1.60265980E+00  1.80691754E+00
  5    5    5      Al   13  --   1.89118652E+02  1.26992752E+01  1.74835243E+00  2.85517041E+00
  6    6    6      Al   13  --   1.90064547E+02  1.28474292E+01  1.74966644E+00  2.85473378E+00
  7    7    7      Al   13  --   1.89445918E+02  1.28314050E+01  1.74835971E+00  2.85415230E+00
  8    8    8      Al   13  --   1.89938152E+02  1.27525343E+01  1.74706191E+00  2.85484989E+00
  9    9    9      At   85  --   3.27280258E+02  8.17014201E+01 -5.06328333E-01  1.70772081E+01
  10   10   10     At   85  --   3.17673806E+02  8.80376482E+01 -7.14834126E-01  1.69612715E+01
  11   11   11     At   85  --   3.05653390E+02  8.41964879E+01 -8.02202810E-01  1.70995916E+01
  12   12   12     At   85  --   3.05296138E+02  8.94142926E+01 -8.03148011E-01  1.70983608E+01
  13   13   13     At   85  --   3.42616355E+02  9.08070563E+01 -5.21708468E-01  1.71047023E+01
  14   14   14     At   85  --   3.03924124E+02  7.95778091E+01 -8.06412224E-01  1.70970328E+01
  15   15   15     At   85  --   3.27998896E+02  8.04288931E+01 -5.06568634E-01  1.70775705E+01
  16   16   16     At   85  --   3.44005771E+02  8.38206074E+01 -5.20267276E-01  1.71040604E+01
  17   17   17     At   85  --   3.42812073E+02  7.86652351E+01 -5.19988480E-01  1.71042678E+01
  18   18   18     At   85  --   3.04031749E+02  8.07594806E+01 -8.07239558E-01  1.70961322E+01
  19   19   19     At   85  --   3.27338958E+02  8.69215429E+01 -5.06885573E-01  1.70775365E+01
  20   20   20     At   85  --   3.18027630E+02  9.22170515E+01 -7.15704925E-01  1.69625472E+01
  21   21   21     At   85  --   3.06247594E+02  9.17423091E+01 -8.04530714E-01  1.70975799E+01
  22   22   22     At   85  --   3.06073350E+02  8.43368387E+01 -8.04478246E-01  1.70966230E+01
  23   23   23     At   85  --   3.16251325E+02  9.29926784E+01 -7.17938942E-01  1.69605981E+01
  24   24   24     At   85  --   3.08115055E+02  8.26979584E+01 -8.02033999E-01  1.70979790E+01
  25   25   25     At   85  --   3.27838005E+02  7.96244427E+01 -5.05918916E-01  1.70778504E+01
  26   26   26     At   85  --   3.44299015E+02  8.02727597E+01 -5.20467453E-01  1.71051267E+01
  27   27   27     At   85  --   3.15967841E+02  8.21825708E+01 -7.16710948E-01  1.69597253E+01
  28   28   28     At   85  --   3.08240085E+02  8.16386581E+01 -8.02400071E-01  1.70978837E+01
------------------------------------------------------------------------------------------------
  Sum                            7.79333621E+03  1.79031106E+03  6.03888162E-10  3.60000000E+02
```

critic2 took 30.7 s, reading the grids included, with 16 threads (AMD EPYC).

| Element | Valence | Mean N | Hirshfeld charge (e) | Bader charge (e) |
| --- | --- | --- | --- | --- |
| Mg | 2 | 1.807 | +0.193 | +1.601 |
| Al | 3 | 2.855 | +0.145 | +1.959 |
| At | 17 | 17.068 | -0.068 | -0.712 |

The nominal charges are oxidation states that were assumed with the composition, and not calculated, so they need not be this structure's. Against them the mean Bader charges are Mg +1.60 for +2 (80%), Al +1.96 for +3 (65%) and At -0.71 for -1 (71%).

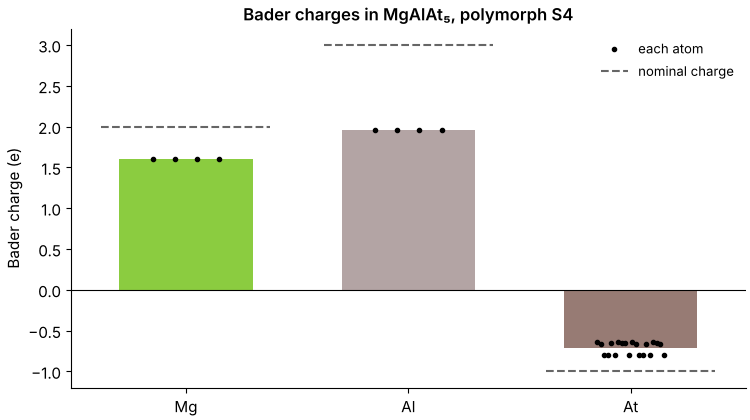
The Bader charge of each atom (dots) and each element's mean (bars), with the assumed nominal charges (dashed).

Neighbours are pairs with no third atom in the sphere that they span, and within 1.2 times either atom's nearest distance, with each distance scaled by the two covalent radii. A contact with under a fifth of the density of the densest one between the same elements is left out, as is one whose line dips twice. Along each pair's straight line the density of all electrons was interpolated, and its least value found. That lies close to the bond critical point of an unbent bond. It is low where closed shells touch, and higher where electrons are shared. Its place divides the distance into two radii.

| Pair | Distance (Å) | In the cell | Least density (e/Å³) | First radius (Å) | Second radius (Å) |
| --- | --- | --- | --- | --- | --- |
| Al1–At1 | 2.547 | 1 | 0.401 | 0.87 | 1.68 |
| Al2–At7 | 2.548 | 1 | 0.400 | 0.87 | 1.68 |
| Al4–At17 | 2.549 | 1 | 0.400 | 0.87 | 1.68 |
| Al3–At11 | 2.551 | 1 | 0.399 | 0.87 | 1.68 |
| Al1–At18 | 2.603 | 1 | 0.367 | 0.89 | 1.72 |
| Al3–At8 | 2.603 | 1 | 0.367 | 0.89 | 1.72 |
| Al4–At9 | 2.603 | 1 | 0.367 | 0.89 | 1.72 |
| Al2–At5 | 2.605 | 1 | 0.366 | 0.89 | 1.72 |
| Al2–At19 | 2.776 | 1 | 0.275 | 0.94 | 1.83 |
| Al4–At15 | 2.778 | 1 | 0.274 | 0.94 | 1.83 |
| Al4–At19 | 2.778 | 1 | 0.272 | 0.94 | 1.83 |
| Al1–At2 | 2.779 | 1 | 0.272 | 0.94 | 1.83 |
| Al1–At12 | 2.780 | 1 | 0.274 | 0.95 | 1.83 |
| Al2–At15 | 2.780 | 1 | 0.271 | 0.95 | 1.83 |
| Al3–At12 | 2.781 | 1 | 0.270 | 0.95 | 1.84 |
| Al3–At2 | 2.782 | 1 | 0.273 | 0.95 | 1.84 |
| Mg1–At3 | 3.001 | 1 | 0.135 | 1.05 | 1.95 |
| Mg3–At4 | 3.009 | 1 | 0.133 | 1.05 | 1.96 |
| Mg4–At6 | 3.009 | 1 | 0.133 | 1.05 | 1.96 |
| Mg1–At10 | 3.011 | 1 | 0.133 | 1.05 | 1.96 |
| Mg2–At16 | 3.014 | 1 | 0.131 | 1.05 | 1.96 |
| Mg4–At13 | 3.016 | 1 | 0.131 | 1.06 | 1.96 |
| Mg3–At20 | 3.017 | 1 | 0.131 | 1.06 | 1.96 |
| Mg2–At14 | 3.020 | 1 | 0.130 | 1.06 | 1.96 |
| Mg4–At10 | 3.028 | 1 | 0.129 | 1.06 | 1.97 |
| Mg1–At6 | 3.034 | 1 | 0.127 | 1.06 | 1.97 |
| Mg2–At4 | 3.034 | 1 | 0.127 | 1.06 | 1.97 |
| Mg4–At14 | 3.036 | 1 | 0.127 | 1.06 | 1.97 |
| Mg2–At6 | 3.037 | 1 | 0.126 | 1.06 | 1.97 |
| Mg3–At10 | 3.041 | 1 | 0.125 | 1.06 | 1.98 |
| Mg2–At13 | 3.043 | 1 | 0.125 | 1.07 | 1.98 |
| Mg3–At3 | 3.043 | 1 | 0.125 | 1.07 | 1.98 |
| Mg3–At14 | 3.043 | 1 | 0.125 | 1.07 | 1.98 |
| Mg3–At16 | 3.043 | 1 | 0.125 | 1.07 | 1.98 |
| Mg1–At13 | 3.046 | 1 | 0.124 | 1.07 | 1.98 |
| Mg1–At20 | 3.046 | 1 | 0.124 | 1.07 | 1.98 |
| Mg1–At4 | 3.047 | 1 | 0.124 | 1.07 | 1.98 |
| Mg2–At20 | 3.048 | 1 | 0.124 | 1.07 | 1.98 |
| Mg4–At16 | 3.050 | 1 | 0.123 | 1.07 | 1.98 |
| Mg4–At3 | 3.053 | 1 | 0.122 | 1.07 | 1.98 |

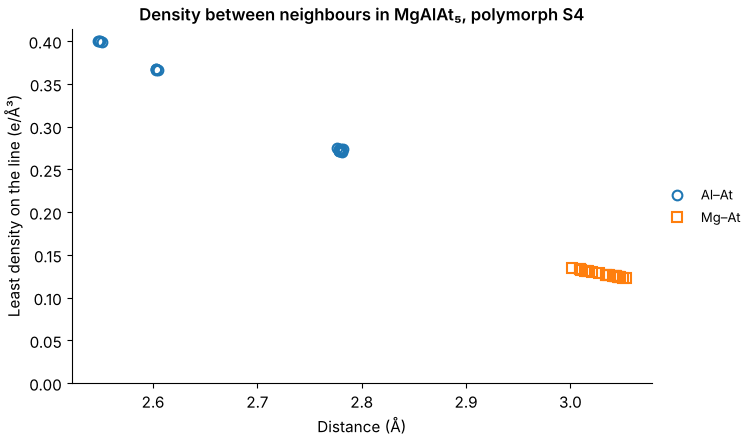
The least electron density on the straight line between each pair of neighbours, against their distance.

This is the density in e/Å³ along the densest contact of each pair of elements, against the share of the way from the first atom to the second.

| Share | Al–At, 2.55 Å | Mg–At, 3.00 Å |
| --- | --- | --- |
| 0.15 | 8.37 | 4.78 |
| 0.20 | 2.26 | 1.22 |
| 0.25 | 0.759 | 0.358 |
| 0.30 | 0.44 | 0.163 |
| 0.35 | 0.401 | 0.135 |
| 0.40 | 0.426 | 0.153 |
| 0.45 | 0.474 | 0.193 |
| 0.50 | 0.545 | 0.254 |
| 0.55 | 0.658 | 0.348 |
| 0.60 | 0.853 | 0.494 |
| 0.65 | 1.26 | 0.738 |
| 0.70 | 2.33 | 1.22 |
| 0.75 | 5.43 | 2.56 |
| 0.80 | 13.8 | 7.08 |
| 0.85 | 31.8 | 20.5 |

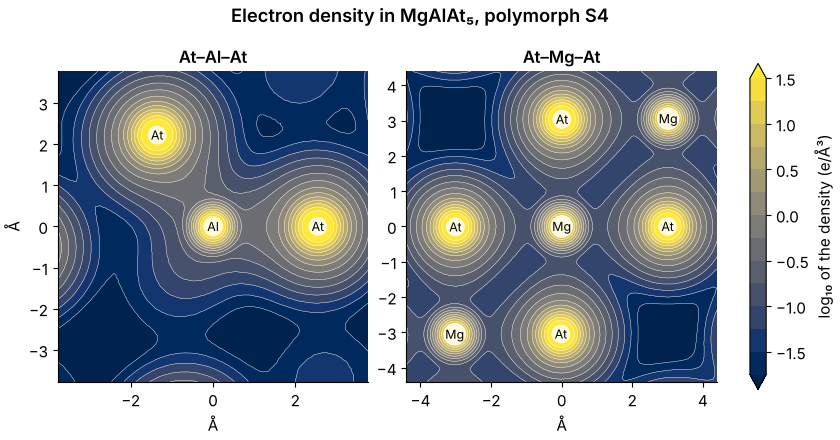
The density of all electrons in planes through At–Al–At and At–Mg–At, with contours a quarter of a decade apart. Atoms within 0.35 Å of a plane are labelled.

The electron localisation function, ELF, is near 1 where electrons pair, 0.5 in a uniform gas, and near 0 between closed shells. It was found from the smooth valence orbitals on a grid of 48×54×112 points, so it is only qualitative near a nucleus, and means nothing inside the cores. These are its values along the same lines.

| Share | Al–At | Mg–At |
| --- | --- | --- |
| 0.25 | 0.70 | 0.34 |
| 0.30 | 0.81 | 0.56 |
| 0.35 | 0.85 | 0.71 |
| 0.40 | 0.84 | 0.78 |
| 0.45 | 0.81 | 0.80 |
| 0.50 | 0.72 | 0.81 |
| 0.55 | 0.63 | 0.77 |
| 0.60 | 0.59 | 0.70 |
| 0.65 | 0.58 | 0.66 |
| 0.70 | 0.51 | 0.66 |
| 0.75 | 0.34 | 0.57 |

| Pair | Mean ELF where the density is least |
| --- | --- |
| Al–At | 0.83 |
| Mg–At | 0.68 |

Only the outer shell of Mg and Al counts in this ELF, which raises it beside those elements even where a bond is ionic. A high value there doesn't show covalent bonding.

Its maxima above 0.6 that lie over 0.45 Å from every nucleus mark bonding pairs, lone pairs, or the closed outer shell of an anion or a cation. One this close to a heavy atom can lie inside its core. In a void with almost no density the function is unreliable. Those over 0.5 Å beyond the nearest atom's covalent radius aren't listed. This is the highest beside each site.

| Nearest site | ELF | Fractional position | Distance (Å) | Next nearest | Its distance (Å) |
| --- | --- | --- | --- | --- | --- |
| Al3 | 0.86 | 0.292 0.648 0.339 | 0.98 | At8 | 1.62 |
| Al1 | 0.86 | 0.792 0.204 0.339 | 0.98 | At18 | 1.62 |
| Al4 | 0.85 | 0.958 0.778 0.661 | 0.98 | At9 | 1.63 |
| Al2 | 0.85 | 0.438 0.222 0.661 | 0.98 | At5 | 1.63 |
| Mg1 | 0.80 | 0.167 0.204 0.955 | 1.44 | At3 | 1.57 |
| At6 | 0.80 | 0.396 0.481 0.054 | 1.51 | Mg4 | 1.51 |
| At14 | 0.80 | 0.417 0.574 0.946 | 1.48 | Mg4 | 1.56 |
| Mg3 | 0.80 | 0.396 0.981 0.054 | 1.49 | At20 | 1.54 |
| Mg2 | 0.80 | 0.896 0.722 0.054 | 1.50 | At16 | 1.53 |
| At16 | 0.80 | 0.625 0.852 0.054 | 1.50 | Mg3 | 1.55 |
| Mg4 | 0.80 | 0.625 0.352 0.045 | 1.46 | At10 | 1.57 |
| At20 | 0.80 | 0.125 0.852 0.054 | 1.51 | Mg2 | 1.55 |
| At3 | 0.80 | 0.417 0.074 0.946 | 1.48 | Mg3 | 1.57 |
| At13 | 0.80 | 0.667 0.444 0.946 | 1.47 | Mg4 | 1.55 |
| At10 | 0.80 | 0.646 0.093 0.054 | 1.51 | Mg3 | 1.55 |
| At4 | 0.80 | 0.917 0.074 0.946 | 1.46 | Mg1 | 1.59 |
| At2 | 0.78 | 0.083 0.352 0.232 | 1.45 | Al3 | 3.25 |
| At12 | 0.78 | 0.583 0.444 0.232 | 1.46 | Al1 | 3.25 |
| At19 | 0.78 | 0.375 0.944 0.777 | 1.45 | At3 | 3.07 |
| At15 | 0.78 | 0.875 0.130 0.777 | 1.42 | At4 | 3.12 |
| At18 | 0.76 | 0.562 0.111 0.241 | 1.43 | Al1 | 3.14 |
| At8 | 0.76 | 0.062 0.685 0.241 | 1.45 | Al3 | 3.10 |
| At9 | 0.76 | 0.750 0.722 0.741 | 1.44 | At19 | 3.18 |
| At5 | 0.76 | 0.271 0.333 0.750 | 1.42 | At3 | 3.18 |
| At11 | 0.75 | 0.542 0.722 0.527 | 1.39 | Al3 | 3.18 |
| At17 | 0.75 | 0.021 0.704 0.473 | 1.44 | Al4 | 3.21 |
| At1 | 0.75 | 0.792 0.296 0.527 | 1.40 | At7 | 3.13 |
| At7 | 0.75 | 0.250 0.093 0.473 | 1.40 | Al2 | 3.16 |

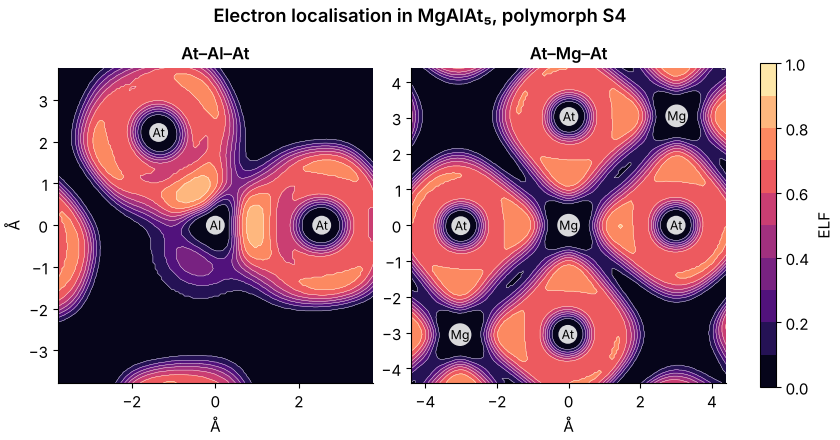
The electron localisation function of the valence electrons in planes through At–Al–At and At–Mg–At. Atoms within 0.35 Å of a plane are labelled, and values inside their cores mean nothing. Any specks or ragged edges where the density is low are numerical noise.

VASP averages an electron's electrostatic energy in the smooth density over a small sphere round each nucleus. Between atoms of one element, a lower energy tends to bind the core electrons more tightly. It isn't a core level, which also feels exchange and correlation, and the true shape of the atom's own shells inside its sphere. So calculated core levels can split by more or less. These are VASP's values in eV, with the atoms in order of atomic number.

```
 average (electrostatic) potential at core
       1 -44.4341       2 -44.4666       3 -44.4546       4 -44.4498       5 -82.8805
       6 -82.8919       7 -82.8892       8 -82.8917       9 -84.5064      10 -85.6944
      11 -85.0771      12 -85.0849      13 -84.8209      14 -85.0854      15 -84.5021
      16 -84.8192      17 -84.8226      18 -85.0920      19 -84.5076      20 -85.6851
      21 -85.0879      22 -85.0935      23 -85.7058      24 -85.0877      25 -84.5008
      26 -84.8112      27 -85.7084      28 -85.0907
```

| Site | Energy at the core (eV) | Below the element's mean (eV) | Madelung potential of the Bader charges (V) | Of the nominal charges (V) |
| --- | --- | --- | --- | --- |
| Mg1 | -44.434 | -0.02 | -9.29 | -11.90 |
| Mg2 | -44.467 | +0.02 | -9.51 | -12.25 |
| Mg3 | -44.455 | 0.00 | -9.39 | -12.07 |
| Mg4 | -44.450 | 0.00 | -9.39 | -12.07 |
| Al1 | -82.880 | -0.01 | -12.65 | -19.02 |
| Al2 | -82.892 | 0.00 | -12.63 | -19.00 |
| Al3 | -82.889 | 0.00 | -12.62 | -19.00 |
| Al4 | -82.892 | 0.00 | -12.62 | -19.00 |
| At1 | -84.506 | -0.53 | +5.94 | +9.42 |
| At2 | -85.694 | +0.66 | +6.48 | +10.22 |
| At3 | -85.077 | +0.04 | +7.55 | +9.14 |
| At4 | -85.085 | +0.05 | +7.53 | +9.10 |
| At5 | -84.821 | -0.22 | +3.72 | +6.09 |
| At6 | -85.085 | +0.05 | +7.60 | +9.20 |
| At7 | -84.502 | -0.54 | +5.93 | +9.43 |
| At8 | -84.819 | -0.22 | +3.71 | +6.10 |
| At9 | -84.823 | -0.22 | +3.71 | +6.09 |
| At10 | -85.092 | +0.05 | +7.64 | +9.26 |
| At11 | -84.508 | -0.53 | +5.91 | +9.41 |
| At12 | -85.685 | +0.65 | +6.49 | +10.22 |
| At13 | -85.088 | +0.05 | +7.12 | +8.48 |
| At14 | -85.094 | +0.05 | +7.11 | +8.45 |
| At15 | -85.706 | +0.67 | +6.50 | +10.25 |
| At16 | -85.088 | +0.05 | +7.02 | +8.33 |
| At17 | -84.501 | -0.54 | +5.93 | +9.43 |
| At18 | -84.811 | -0.23 | +3.72 | +6.09 |
| At19 | -85.708 | +0.67 | +6.51 | +10.26 |
| At20 | -85.091 | +0.05 | +7.05 | +8.37 |

The Madelung potentials are Ewald sums over point charges at the other nuclei. A higher one binds electrons more tightly, but it leaves out the atom's own charge and the shapes of its neighbours, so it need not follow small shifts. Their energy, E = ½ Σ qV, is -4.43 eV per atom with the Bader charges and -8.89 with the nominal ones.

## Thermal expansion and heat capacity of polymorph S4

The potential here is PET-MAD (pet-mad-s v1.6.0), an open one that learned r²SCAN and covers these elements. It has no spin–orbit coupling, and no bar covers that. At is given a mass of 209.99, and the heat and damage of radioactive decay are left out.

A harmonic crystal doesn't expand. A real one does because its frequencies change with strain, so that straining it can lower the phonons' free energy at the cost of some elastic energy. Two routes are taken. The first expands to first order about the static structure, which gives every direction. The second finds the least of the free energy over several volumes, which also gives the bulk modulus against temperature, but it keeps the static shape of the cell at each volume. Neither includes the change of frequency that the phonons' own amplitudes bring.

### Polymorph S4

The structure (P1, 28 atoms) was taken from DFT and relaxed again in PET-MAD, since phonons need a structure at rest in the forces that are used. Its volume went from 41.245 to 42.419 Å³ per atom, a change of 2.8%, and the furthest that an atom moved within the cell was 0.064 Å. The conventional cell is then a = 7.493, b = 8.734 and c = 18.641 Å, with α = 83.4°, β = 78.6° and γ = 90.0°.

The force constants come from moving each of the 28 atoms of the primitive cell by ±0.02 Å along three axes, in a supercell of 168 atoms whose shortest repeat is 19.0 Å. On a mesh of 12×10×4 wave vectors, which avoids Γ, the frequencies reach 11.31 THz and average 2.81 THz. The lowest is 0.08 THz, so none is imaginary.

The mesh's modes are spread as follows, per atom of the crystal. Each mode is divided among the elements by their shares of its kinetic energy.

| Frequency (THz) | All | Mg | Al | At |
| --- | --- | --- | --- | --- |
| 0.00 to 0.38 | 0.0301 | 0.0005 | 0.0008 | 0.0287 |
| 0.38 to 0.75 | 0.3076 | 0.0033 | 0.0068 | 0.2974 |
| 0.75 to 1.13 | 0.5003 | 0.0063 | 0.0062 | 0.4878 |
| 1.13 to 1.51 | 0.7277 | 0.0090 | 0.0118 | 0.7069 |
| 1.51 to 1.89 | 0.2915 | 0.0045 | 0.0072 | 0.2798 |
| 1.89 to 2.26 | 0.1429 | 0.0002 | 0.0000 | 0.1427 |
| 2.64 to 3.02 | 0.1220 | 0.0000 | 0.0018 | 0.1202 |
| 3.02 to 3.39 | 0.0208 | 0.0000 | 0.0002 | 0.0206 |
| 3.39 to 3.77 | 0.1399 | 0.1303 | 0.0000 | 0.0096 |
| 3.77 to 4.15 | 0.0536 | 0.0501 | 0.0000 | 0.0034 |
| 4.15 to 4.53 | 0.0501 | 0.0473 | 0.0000 | 0.0028 |
| 4.53 to 4.90 | 0.0368 | 0.0347 | 0.0001 | 0.0019 |
| 4.90 to 5.28 | 0.0417 | 0.0398 | 0.0001 | 0.0018 |
| 5.28 to 5.66 | 0.0893 | 0.0622 | 0.0218 | 0.0053 |
| 5.66 to 6.04 | 0.0560 | 0.0351 | 0.0175 | 0.0034 |
| 6.04 to 6.41 | 0.0280 | 0.0049 | 0.0207 | 0.0024 |
| 6.41 to 6.79 | 0.0256 | 0.0001 | 0.0233 | 0.0021 |
| 6.79 to 7.17 | 0.0423 | 0.0001 | 0.0393 | 0.0029 |
| 7.17 to 7.54 | 0.0083 | 0.0000 | 0.0078 | 0.0005 |
| 7.92 to 8.30 | 0.0531 | 0.0000 | 0.0482 | 0.0049 |
| 8.30 to 8.68 | 0.0897 | 0.0000 | 0.0820 | 0.0076 |
| 10.56 to 10.94 | 0.0625 | 0.0000 | 0.0580 | 0.0045 |
| 10.94 to 11.32 | 0.0804 | 0.0000 | 0.0746 | 0.0057 |

#### Heat capacity and entropy

With x = hν/kT, a mode adds k·x²eˣ/(eˣ − 1)² to the heat capacity, k[x/(eˣ − 1) − ln(1 − e⁻ˣ)] to the entropy, and hν/2 + kT ln(1 − e⁻ˣ) to the free energy. These are averaged over the mesh, and given per atom. The mean square frequency is 15.52 THz², which corresponds to a Debye temperature of (h/k)·√(5⟨ν²⟩/3) = 244 K.

| T (K) | Free energy (meV) | Energy (meV) | Entropy (k) | Cv (k) | Cv (J/(g K)) |
| --- | --- | --- | --- | --- | --- |
| 0 | 17.41 | 17.41 | 0.0000 | 0.0000 | 0.0000 |
| 30 | 16.29 | 19.28 | 1.1552 | 1.5226 | 0.0805 |
| 40 | 15.09 | 20.72 | 1.6332 | 1.7952 | 0.0949 |
| 50 | 13.49 | 22.35 | 2.0554 | 1.9860 | 0.1050 |
| 75 | 8.09 | 26.99 | 2.9251 | 2.2964 | 0.1214 |
| 100 | 1.02 | 32.16 | 3.6139 | 2.4881 | 0.1315 |
| 125 | −7.40 | 37.67 | 4.1838 | 2.6162 | 0.1383 |
| 150 | −16.95 | 43.40 | 4.6691 | 2.7047 | 0.1429 |
| 200 | −38.85 | 55.32 | 5.4637 | 2.8131 | 0.1487 |
| 250 | −63.80 | 67.58 | 6.0984 | 2.8728 | 0.1518 |
| 300 | −91.25 | 80.04 | 6.6256 | 2.9084 | 0.1537 |
| 350 | −120.79 | 92.62 | 7.0757 | 2.9311 | 0.1549 |
| 400 | −152.14 | 105.29 | 7.4682 | 2.9464 | 0.1557 |
| 450 | −185.08 | 118.01 | 7.8159 | 2.9571 | 0.1563 |
| 500 | −219.44 | 130.76 | 8.1279 | 2.9649 | 0.1567 |
| 600 | −291.88 | 156.36 | 8.6694 | 2.9753 | 0.1572 |
| 700 | −368.62 | 182.03 | 9.1286 | 2.9816 | 0.1576 |
| 800 | −449.04 | 207.74 | 9.5270 | 2.9858 | 0.1578 |
| 900 | −532.68 | 233.49 | 9.8789 | 2.9886 | 0.1580 |
| 1000 | −619.19 | 259.25 | 10.1939 | 2.9907 | 0.1581 |

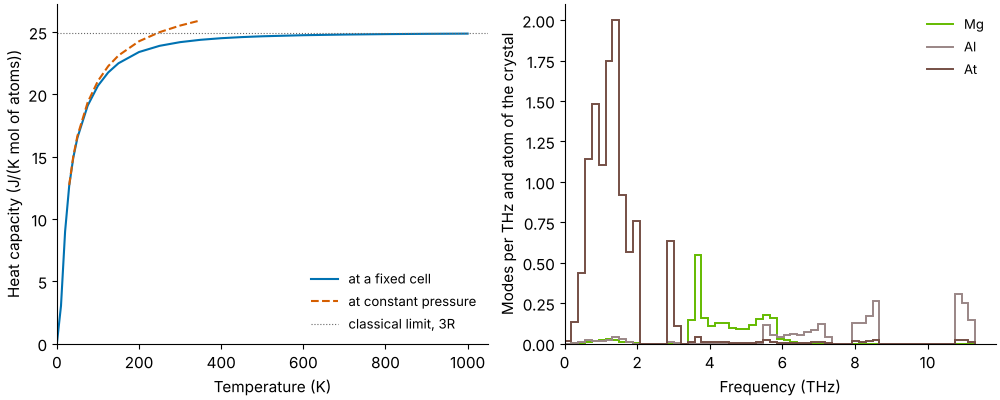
The lattice's heat capacity in S4 (left), and the density of the phonons from which it comes, divided among the elements by their shares of each mode's kinetic energy (right). The curve at constant pressure ends before the strain from warming passes 1.7% in the mean or 3% in one direction.

#### Stiffness

The cell was strained by ±0.6% in each of the six Voigt directions, with shears as engineering strains, and its atoms were relaxed each time. x, y and z are the Cartesian axes in which the conventional cell's unit vectors are a = (−1.000, −0.001, −0.001), b = (0.000, −1.000, −0.001), c = (−0.198, −0.116, 0.973). Stresses are in GPa, and positive in tension.

| Strain | xx | yy | zz | yz | xz | xy | Energy (meV/atom) | Largest shift (Å) |
| --- | --- | --- | --- | --- | --- | --- | --- | --- |
| +xx | 0.137 | 0.027 | 0.011 | 0.000 | 0.004 | 0.000 | 0.110 | 0.014 |
| −xx | −0.144 | −0.030 | −0.012 | 0.000 | −0.004 | 0.000 | 0.113 | 0.014 |
| +yy | 0.029 | 0.108 | 0.013 | 0.000 | −0.004 | 0.000 | 0.087 | 0.014 |
| −yy | −0.029 | −0.118 | −0.014 | 0.000 | 0.005 | 0.000 | 0.092 | 0.014 |
| +zz | 0.011 | 0.012 | 0.071 | −0.001 | −0.001 | 0.000 | 0.057 | 0.012 |
| −zz | −0.013 | −0.015 | −0.079 | 0.001 | 0.002 | −0.001 | 0.062 | 0.012 |
| +yz | 0.000 | −0.001 | −0.002 | 0.021 | 0.001 | −0.004 | 0.017 | 0.011 |
| −yz | 0.000 | 0.000 | 0.000 | −0.021 | 0.000 | 0.004 | 0.017 | 0.011 |
| +xz | 0.004 | −0.005 | −0.003 | 0.001 | 0.021 | 0.000 | 0.017 | 0.012 |
| −xz | −0.004 | 0.004 | 0.000 | −0.001 | −0.022 | 0.000 | 0.017 | 0.011 |
| +xy | −0.001 | −0.001 | 0.000 | −0.004 | 0.000 | 0.053 | 0.042 | 0.007 |
| −xy | −0.001 | 0.000 | −0.001 | 0.004 | 0.000 | −0.053 | 0.042 | 0.008 |

Each column of the stiffness is the difference between two such stresses over 0.012. So C₁₁ = (0.137 − (−0.144))/0.012 = 23.4 GPa. Making the matrix symmetric and giving it the relaxed structure's symmetry changes no entry by more than 0.1 GPa.

| C (GPa) | xx | yy | zz | yz | xz | xy |
| --- | --- | --- | --- | --- | --- | --- |
| xx | 23.4 | 4.8 | 1.9 | 0.0 | 0.6 | 0.0 |
| yy | 4.8 | 18.8 | 2.2 | 0.0 | −0.7 | 0.0 |
| zz | 1.9 | 2.2 | 12.5 | −0.1 | −0.3 | 0.1 |
| yz | 0.0 | 0.0 | −0.1 | 3.6 | 0.1 | −0.6 |
| xz | 0.6 | −0.7 | −0.3 | 0.1 | 3.6 | 0.0 |
| xy | 0.0 | 0.0 | 0.1 | −0.6 | 0.0 | 8.8 |

Its least eigenvalue is 3.4 GPa, so it resists every strain. Its inverse is the compliance S, and one over the sum of S's upper left nine entries is the static bulk modulus under even pressure, 7.4 GPa.

#### Grüneisen parameters

The force constants were calculated again in each of the twelve strained cells. A mode with eigenvector e and angular frequency ω then has γᵢ = −⟨e|∂D/∂εᵢ|e⟩/(2ω²) = −∂ln ω/∂εᵢ, where D is the dynamical matrix, and its volume parameter is the mean of γ along x, y and z. The optical modes at Γ are these. Modes within 0.005 THz share their mean. No separate long-range electric term is added to the phonons, so the splitting of longitudinal from transverse optical modes is missing at Γ and rough near it.

| Mode | THz | Mostly | γ xx | γ yy | γ zz | γ volume |
| --- | --- | --- | --- | --- | --- | --- |
| 4 | 0.30 | At 95% | 2.04 | 2.15 | 9.18 | 4.45 |
| 5 | 0.31 | At 95% | 1.61 | 2.65 | 9.23 | 4.50 |
| 6 | 0.51 | At 96% | 0.74 | 0.77 | 4.36 | 1.96 |
| 7 | 0.51 | At 96% | 0.74 | 0.77 | 4.36 | 1.96 |
| 8 | 0.58 | At 97% | 0.94 | 2.83 | 5.34 | 3.04 |
| 9 | 0.61 | At 96% | 2.00 | 2.03 | 7.56 | 3.86 |
| 10 | 0.66 | At 100% | 0.69 | 0.54 | 4.86 | 2.03 |
| 11 | 0.73 | At 99% | 4.41 | 1.57 | 3.31 | 3.10 |
| 12 | 0.79 | At 99% | 3.19 | 1.33 | 3.29 | 2.61 |
| 13 | 0.81 | At 98% | 1.53 | 1.15 | 3.65 | 2.11 |
| 14 | 0.82 | At 97% | 1.23 | 0.88 | 5.30 | 2.47 |
| 15 | 0.85 | At 97% | 2.00 | 0.73 | 3.80 | 2.18 |
| 16 | 0.91 | At 99% | 4.31 | 1.28 | 0.80 | 2.13 |
| 17 | 0.93 | At 99% | 2.92 | 1.03 | 1.49 | 1.82 |
| 18 | 1.01 | At 97% | 2.87 | 2.84 | 0.33 | 2.01 |
| 19 | 1.02 | At 99% | 1.72 | 1.84 | 0.82 | 1.46 |
| 20 | 1.07 | At 97% | 0.79 | 1.76 | 0.81 | 1.12 |
| 21 | 1.08 | At 95% | 0.27 | 1.96 | 1.24 | 1.15 |
| 22 | 1.10 | At 97% | 0.98 | 1.83 | 1.32 | 1.38 |
| 23 | 1.11 | At 99% | 0.05 | 1.81 | 1.23 | 1.03 |
| 24 | 1.14 | At 98% | 1.33 | 0.84 | 0.96 | 1.04 |
| 25 | 1.14 | At 98% | 1.33 | 0.84 | 0.96 | 1.04 |
| 26 | 1.14 | At 98% | 1.33 | 0.84 | 0.96 | 1.04 |
| 27 | 1.15 | At 99% | 1.33 | 0.84 | 0.96 | 1.04 |
| 28 | 1.19 | At 100% | 2.47 | 2.03 | 0.84 | 1.78 |
| 29 | 1.22 | At 95% | 1.30 | 0.12 | 0.42 | 0.62 |
| 30 | 1.23 | At 95% | 1.31 | 0.24 | 0.41 | 0.65 |
| 31 | 1.25 | At 97% | 1.58 | 1.20 | 0.26 | 1.01 |
| 32 | 1.33 | At 97% | 0.63 | 2.22 | 0.27 | 1.04 |
| 33 | 1.36 | At 96% | 0.57 | 1.01 | 0.88 | 0.82 |
| 34 | 1.36 | At 97% | 1.03 | 1.18 | 0.57 | 0.93 |
| 35 | 1.37 | At 98% | 1.24 | 1.54 | 0.85 | 1.21 |
| 36 | 1.39 | At 99% | 1.46 | 2.06 | 0.58 | 1.37 |
| 37 | 1.39 | At 100% | 2.19 | 1.62 | 0.60 | 1.47 |
| 38 | 1.40 | At 98% | 1.54 | 1.42 | 1.05 | 1.34 |
| 39 | 1.42 | At 97% | 0.22 | 1.62 | 1.00 | 0.95 |
| 40 | 1.44 | At 96% | 0.39 | 0.82 | 0.38 | 0.53 |
| 41 | 1.48 | At 99% | 1.57 | 0.64 | 1.68 | 1.30 |
| 42 | 1.50 | At 97% | 0.46 | 1.48 | 0.62 | 0.86 |
| 43 | 1.52 | At 99% | 2.85 | 0.98 | 0.22 | 1.35 |
| 44 | 1.56 | At 93% | 0.37 | 0.68 | 0.07 | 0.37 |
| 45 | 1.58 | At 94% | 0.31 | 1.12 | 0.26 | 0.56 |
| 46 | 1.60 | At 93% | −0.11 | 1.30 | 0.47 | 0.55 |
| 47 | 1.60 | At 93% | −0.11 | 1.30 | 0.47 | 0.55 |
| 48 | 1.62 | At 99% | 2.16 | 0.01 | 0.44 | 0.87 |
| 49 | 1.62 | At 99% | 2.16 | 0.01 | 0.44 | 0.87 |
| 50 | 1.72 | At 94% | 0.60 | 0.40 | 0.40 | 0.47 |
| 51 | 1.77 | At 95% | 1.14 | 0.32 | 0.06 | 0.51 |
| 52 | 1.79 | At 95% | 0.90 | 0.36 | 0.12 | 0.46 |
| 53 | 1.93 | At 100% | 0.10 | 1.70 | 0.49 | 0.76 |
| 54 | 1.93 | At 100% | 0.10 | 1.70 | 0.49 | 0.76 |
| 55 | 2.03 | At 100% | 0.54 | 0.57 | 0.99 | 0.70 |
| 56 | 2.05 | At 100% | 1.65 | 0.70 | 0.28 | 0.88 |
| 57 | 2.89 | At 98% | 0.65 | 0.46 | 0.35 | 0.49 |
| 58 | 2.91 | At 98% | 0.59 | 0.47 | 0.27 | 0.44 |
| 59 | 3.02 | At 99% | 0.61 | 0.24 | 0.28 | 0.38 |
| 60 | 3.03 | At 99% | 0.63 | 0.26 | 0.17 | 0.35 |
| 61 | 3.52 | Mg 93% | 0.28 | 4.53 | 0.34 | 1.71 |
| 62 | 3.55 | Mg 92% | 0.38 | 4.76 | 0.03 | 1.72 |
| 63 | 3.61 | Mg 93% | 0.28 | 4.08 | 0.73 | 1.70 |
| 64 | 3.66 | Mg 93% | 0.28 | 3.68 | 0.53 | 1.50 |
| 65 | 3.78 | Mg 91% | 4.32 | 0.47 | 0.20 | 1.66 |
| 66 | 3.79 | Mg 94% | 2.89 | 0.29 | 0.55 | 1.24 |
| 67 | 4.53 | Mg 95% | 4.20 | −1.30 | 0.30 | 1.06 |
| 68 | 4.55 | Mg 95% | 4.16 | −1.29 | 0.35 | 1.07 |
| 69 | 5.00 | Mg 96% | 0.11 | 2.28 | 0.32 | 0.90 |
| 70 | 5.00 | Mg 96% | 0.10 | 2.28 | 0.35 | 0.91 |
| 71 | 5.48 | Al 89% | 1.31 | 0.66 | 0.33 | 0.77 |
| 72 | 5.53 | Al 89% | 1.03 | 0.78 | 0.37 | 0.73 |
| 73 | 5.82 | Mg 97% | 0.60 | 1.20 | 0.22 | 0.67 |
| 74 | 6.31 | Mg 95% | 1.37 | 1.12 | −0.30 | 0.73 |
| 75 | 7.17 | Al 94% | 0.81 | 0.46 | 0.21 | 0.49 |
| 76 | 7.25 | Al 94% | 0.62 | 0.57 | 0.27 | 0.49 |
| 77 | 7.93 | Al 90% | 0.61 | 0.27 | 0.37 | 0.42 |
| 78 | 7.94 | Al 90% | 0.58 | 0.18 | 0.34 | 0.36 |
| 79 | 8.49 | Al 91% | 0.69 | 0.15 | 0.36 | 0.40 |
| 80 | 8.62 | Al 92% | 0.67 | 0.16 | 0.39 | 0.41 |
| 81 | 10.82 | Al 93% | 0.20 | 0.16 | 0.19 | 0.18 |
| 82 | 10.83 | Al 93% | 0.07 | 0.16 | 0.05 | 0.09 |
| 83 | 11.19 | Al 93% | 0.33 | 0.19 | 0.15 | 0.22 |
| 84 | 11.32 | Al 93% | 0.26 | 0.19 | −0.05 | 0.13 |

Over the whole mesh, with the branches numbered by frequency at each wave vector:

| Branch | Range (THz) | Mean γ | Its standard deviation | Heat capacity at 300 K (k) | Mostly |
| --- | --- | --- | --- | --- | --- |
| 1 | 0.08 to 0.59 | 3.07 | 0.56 | 0.991 | At 96% |
| 2 | 0.10 to 0.60 | 3.05 | 0.55 | 0.995 | At 96% |
| 3 | 0.15 to 0.64 | 3.00 | 0.45 | 0.999 | At 96% |
| 4 | 0.27 to 0.65 | 2.96 | 0.48 | 0.999 | At 96% |
| 5 | 0.29 to 0.69 | 2.96 | 0.43 | 0.999 | At 96% |
| 6 | 0.44 to 0.71 | 2.79 | 0.50 | 0.999 | At 96% |
| 7 | 0.52 to 0.74 | 2.65 | 0.29 | 0.999 | At 97% |
| 8 | 0.55 to 0.77 | 2.60 | 0.34 | 0.999 | At 97% |
| 9 | 0.59 to 0.81 | 2.56 | 0.39 | 0.999 | At 97% |
| 10 | 0.66 to 0.85 | 2.24 | 0.36 | 0.999 | At 97% |
| 11 | 0.73 to 0.86 | 2.31 | 0.40 | 0.999 | At 98% |
| 12 | 0.78 to 0.87 | 2.11 | 0.31 | 0.999 | At 98% |
| 13 | 0.79 to 0.88 | 2.02 | 0.27 | 0.999 | At 98% |
| 14 | 0.81 to 0.91 | 2.06 | 0.27 | 0.998 | At 98% |
| 15 | 0.83 to 0.93 | 2.09 | 0.30 | 0.998 | At 98% |
| 16 | 0.85 to 0.94 | 2.10 | 0.22 | 0.998 | At 98% |
| 17 | 0.87 to 0.95 | 2.01 | 0.26 | 0.998 | At 98% |
| 18 | 0.88 to 1.00 | 1.93 | 0.30 | 0.998 | At 98% |
| 19 | 0.94 to 1.05 | 1.64 | 0.21 | 0.998 | At 97% |
| 20 | 0.96 to 1.06 | 1.56 | 0.20 | 0.998 | At 97% |
| 21 | 1.00 to 1.09 | 1.48 | 0.16 | 0.998 | At 97% |
| 22 | 1.01 to 1.13 | 1.36 | 0.23 | 0.998 | At 97% |
| 23 | 1.05 to 1.14 | 1.25 | 0.23 | 0.997 | At 97% |
| 24 | 1.09 to 1.18 | 1.16 | 0.31 | 0.997 | At 97% |
| 25 | 1.12 to 1.19 | 1.09 | 0.20 | 0.997 | At 97% |
| 26 | 1.14 to 1.22 | 1.11 | 0.19 | 0.997 | At 97% |
| 27 | 1.15 to 1.24 | 1.14 | 0.22 | 0.997 | At 97% |
| 28 | 1.16 to 1.26 | 1.10 | 0.25 | 0.997 | At 97% |
| 29 | 1.17 to 1.28 | 1.07 | 0.29 | 0.997 | At 97% |
| 30 | 1.20 to 1.29 | 1.01 | 0.23 | 0.997 | At 97% |
| 31 | 1.22 to 1.31 | 0.96 | 0.21 | 0.997 | At 97% |
| 32 | 1.23 to 1.33 | 1.00 | 0.26 | 0.996 | At 98% |
| 33 | 1.24 to 1.35 | 1.07 | 0.24 | 0.996 | At 97% |
| 34 | 1.24 to 1.38 | 1.02 | 0.21 | 0.996 | At 97% |
| 35 | 1.26 to 1.38 | 0.85 | 0.23 | 0.996 | At 97% |
| 36 | 1.30 to 1.40 | 0.90 | 0.21 | 0.996 | At 97% |
| 37 | 1.32 to 1.41 | 0.92 | 0.21 | 0.996 | At 97% |
| 38 | 1.35 to 1.42 | 0.91 | 0.19 | 0.996 | At 97% |
| 39 | 1.38 to 1.43 | 0.94 | 0.19 | 0.996 | At 97% |
| 40 | 1.40 to 1.44 | 0.95 | 0.21 | 0.996 | At 97% |
| 41 | 1.41 to 1.48 | 1.00 | 0.18 | 0.996 | At 97% |
| 42 | 1.43 to 1.50 | 1.02 | 0.19 | 0.995 | At 97% |
| 43 | 1.44 to 1.57 | 1.08 | 0.21 | 0.995 | At 98% |
| 44 | 1.44 to 1.59 | 1.06 | 0.24 | 0.995 | At 98% |
| 45 | 1.48 to 1.59 | 0.66 | 0.32 | 0.995 | At 96% |
| 46 | 1.57 to 1.60 | 0.43 | 0.14 | 0.995 | At 95% |
| 47 | 1.58 to 1.67 | 0.65 | 0.16 | 0.994 | At 96% |
| 48 | 1.61 to 1.73 | 0.66 | 0.18 | 0.994 | At 96% |
| 49 | 1.62 to 1.73 | 0.66 | 0.13 | 0.994 | At 96% |
| 50 | 1.66 to 1.75 | 0.68 | 0.15 | 0.994 | At 96% |
| 51 | 1.69 to 1.78 | 0.58 | 0.11 | 0.994 | At 96% |
| 52 | 1.71 to 1.80 | 0.64 | 0.18 | 0.993 | At 97% |
| 53 | 1.89 to 1.97 | 0.72 | 0.08 | 0.992 | At 100% |
| 54 | 1.93 to 1.99 | 0.67 | 0.07 | 0.992 | At 100% |
| 55 | 1.95 to 2.03 | 0.74 | 0.07 | 0.992 | At 100% |
| 56 | 1.97 to 2.05 | 0.75 | 0.09 | 0.992 | At 100% |
| 57 | 2.89 to 2.94 | 0.45 | 0.03 | 0.982 | At 98% |
| 58 | 2.91 to 2.96 | 0.41 | 0.02 | 0.982 | At 98% |
| 59 | 2.96 to 3.03 | 0.38 | 0.02 | 0.981 | At 99% |
| 60 | 2.98 to 3.04 | 0.35 | 0.02 | 0.981 | At 99% |
| 61 | 3.52 to 3.67 | 1.65 | 0.07 | 0.973 | Mg 93% |
| 62 | 3.55 to 3.69 | 1.64 | 0.11 | 0.973 | Mg 93% |
| 63 | 3.61 to 3.76 | 1.60 | 0.07 | 0.972 | Mg 93% |
| 64 | 3.66 to 3.80 | 1.51 | 0.13 | 0.971 | Mg 93% |
| 65 | 3.73 to 4.25 | 1.43 | 0.14 | 0.967 | Mg 93% |
| 66 | 3.74 to 4.51 | 1.28 | 0.19 | 0.965 | Mg 94% |
| 67 | 4.13 to 4.86 | 1.11 | 0.15 | 0.959 | Mg 94% |
| 68 | 4.34 to 5.12 | 0.91 | 0.14 | 0.954 | Mg 94% |
| 69 | 4.76 to 5.59 | 0.83 | 0.08 | 0.945 | Mg 95% |
| 70 | 5.08 to 5.65 | 0.76 | 0.06 | 0.941 | Mg 96% |
| 71 | 5.25 to 5.78 | 0.73 | 0.04 | 0.937 | Mg 78% |
| 72 | 5.47 to 5.86 | 0.70 | 0.04 | 0.934 | Mg 60% |
| 73 | 5.49 to 6.39 | 0.64 | 0.07 | 0.928 | Al 70% |
| 74 | 5.53 to 6.51 | 0.63 | 0.10 | 0.924 | Al 60% |
| 75 | 6.55 to 7.16 | 0.49 | 0.01 | 0.905 | Al 93% |
| 76 | 6.62 to 7.24 | 0.47 | 0.01 | 0.903 | Al 93% |
| 77 | 7.94 to 8.36 | 0.42 | 0.01 | 0.869 | Al 91% |
| 78 | 7.95 to 8.39 | 0.40 | 0.01 | 0.868 | Al 91% |
| 79 | 8.41 to 8.53 | 0.44 | 0.03 | 0.860 | Al 91% |
| 80 | 8.50 to 8.62 | 0.43 | 0.02 | 0.857 | Al 92% |
| 81 | 10.82 to 10.93 | 0.16 | 0.04 | 0.782 | Al 93% |
| 82 | 10.83 to 10.98 | 0.12 | 0.03 | 0.781 | Al 93% |
| 83 | 10.97 to 11.19 | 0.20 | 0.02 | 0.775 | Al 93% |
| 84 | 11.03 to 11.31 | 0.13 | 0.02 | 0.772 | Al 93% |

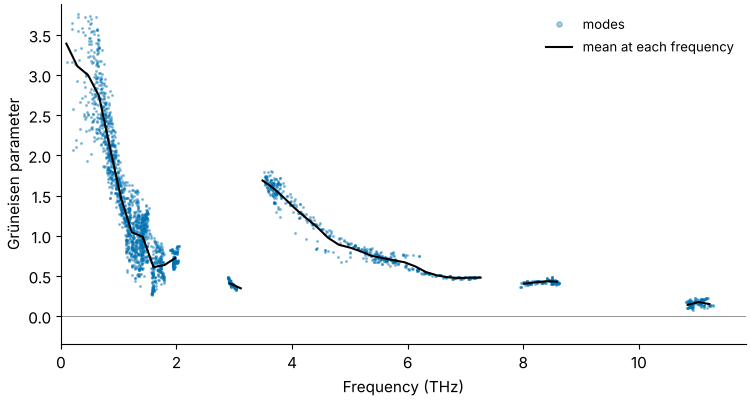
The volume Grüneisen parameters of 2,500 modes of S4 picked at random from the mesh, of which 6 lie outside the plot. A positive one softens as the crystal swells. Modes with a negative one hold 0.0% of the heat capacity at 300 K.

#### Expansion to first order

Warming at a fixed cell builds up a thermal pressure, positive in compression, whose slope with temperature is Σ c·γᵢ/V over the modes, where c is a mode's heat capacity. Letting the cell yield turns that into α = S·Σ c·γ/V. At 300 K, Cv = 2.9084 k per atom and V = 42.419 Å³ per atom, so Cv/V = 0.9466 MPa/K.

| Direction | γ, weighted by heat capacity | Thermal pressure's slope (MPa/K) | α (10⁻⁶/K) |
| --- | --- | --- | --- |
| xx | 1.290 | 1.221 | 35.88 |
| yy | 1.368 | 1.295 | 52.79 |
| zz | 1.025 | 0.970 | 62.94 |
| yz | −0.018 | −0.017 | −2.93 |
| xz | 0.015 | 0.014 | 13.00 |
| xy | −0.012 | −0.011 | −1.72 |

The first three add up to a volume coefficient of 151.6×10⁻⁶/K, and the shears are engineering strains. The tensor's principal values are 34.4, 52.6, 64.6×10⁻⁶/K. Zero-point motion alone swells the static cell by 0.61% in volume. The heat capacity at constant pressure adds T·V·α·C·α, which is 0.1599 k per atom at 300 K.

| T (K) | γ = αBV/Cv | α along a (10⁻⁶/K) | along b | along c | α volume | Volume over the static one (%) | Cp (J/(K mol of atoms)) |
| --- | --- | --- | --- | --- | --- | --- | --- |
| 30 | 1.550 | 20.42 | 32.89 | 48.08 | 104.45 | 0.780 | 12.721 |
| 40 | 1.465 | 23.57 | 37.70 | 51.83 | 116.37 | 0.891 | 15.029 |
| 50 | 1.412 | 25.83 | 41.07 | 53.86 | 124.13 | 1.011 | 16.659 |
| 75 | 1.333 | 29.57 | 46.12 | 56.31 | 135.44 | 1.337 | 19.356 |
| 100 | 1.284 | 31.78 | 48.71 | 57.47 | 141.39 | 1.684 | 21.070 |
| 125 | 1.251 | 33.14 | 50.17 | 58.16 | 144.89 | 2.042 | 22.256 |
| 150 | 1.229 | 34.03 | 51.05 | 58.59 | 147.10 | 2.408 | 23.112 |
| 200 | 1.202 | 35.06 | 52.02 | 59.10 | 149.59 | 3.150 | 24.251 |
| 250 | 1.187 | 35.59 | 52.51 | 59.37 | 150.88 | 3.902 | 24.982 |
| 300 | 1.178 | 35.89 | 52.78 | 59.53 | 151.61 | 4.658 | 25.511 |
| 350 | 1.172 | 36.09 | 52.95 | 59.62 | 152.07 | 5.417 | 25.931 |

Under 30 K the mesh is too coarse for the few modes that count. By 400 K the strain from warming has passed 1.7% in the mean or 3% in one direction, and a theory of first order gives no value.

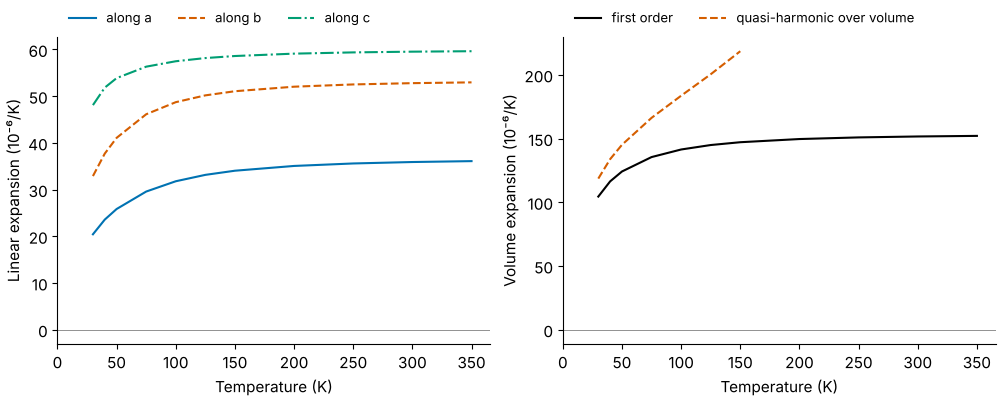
The coefficients of thermal expansion of S4, along the conventional cell's axes to first order (left) and of its volume (right). The first-order curves end before the strain from warming passes 1.7% in the mean or 3% in one direction. The quasi-harmonic curve ends where its least free energy leaves the volumes in the fit, or at 1,000 K.

#### The quasi-harmonic approximation over volume

At each of these volumes the cell's shape and the atoms were relaxed in the static potential, and the phonons were calculated again. Energies are in meV per atom, the static one being measured from the static minimum.

| Change (%) | Volume (Å³/atom) | Static energy | Static pressure (GPa) | Lowest mode (THz) | Mean (THz) | Phonons' free energy at 0 K | 300 K | 600 K | 900 K | In the fit |
| --- | --- | --- | --- | --- | --- | --- | --- | --- | --- | --- |
| −3.5 | 40.935 | 1.36 | 0.314 | 0.09 | 2.884 | 17.89 | −87.94 | −285.35 | −522.92 | yes |
| −2.0 | 41.571 | 0.42 | 0.165 | 0.08 | 2.848 | 17.67 | −89.39 | −288.21 | −527.19 | yes |
| −1.0 | 41.995 | 0.10 | 0.078 | 0.08 | 2.826 | 17.53 | −90.34 | −290.09 | −530.00 | yes |
| 0.0 | 42.419 | 0.00 | 0.000 | 0.08 | 2.806 | 17.41 | −91.25 | −291.88 | −532.68 | yes |
| 1.0 | 42.843 | 0.09 | −0.069 | 0.08 | 2.788 | 17.30 | −92.12 | −293.60 | −535.25 | yes |
| 2.0 | 43.268 | 0.36 | −0.130 | 0.07 | 2.771 | 17.19 | −92.98 | −295.30 | −537.78 | yes |
| 3.5 | 43.904 | 1.03 | −0.198 | 0.06 | 2.744 | 17.02 | −94.52 | −298.36 | −542.36 | yes |
| 5.0 | 44.540 | 1.87 | −0.221 | 0.06 | 2.734 | 16.96 | −95.14 | −299.58 | −544.19 | no |
| 7.0 | 45.389 | 3.16 | −0.270 | 0.07 | 2.732 | 16.95 | −94.90 | −299.12 | −543.51 | no |
| 9.5 | 46.449 | 5.23 | −0.342 | 0.06 | 2.711 | 16.82 | −95.80 | −300.88 | −546.13 | no |

Modes that are imaginary or under 0.1 THz are left out of the sums, and take their entropy with them. So the fit uses the longest run of volumes round the static one in which a real lowest mode keeps a third of its frequency, the share that is left out changes by under 0.05%, the cell relaxed, and the results lie on smooth curves.

The static energy is fitted by a third-order Birch–Murnaghan curve, which gives the calculated pressures within 0.01 GPa, and the phonons' free energy by a parabola, which misses it at 300 K by at most 0.095 meV per atom. Their sum F is least at the equilibrium volume. There B = V·∂²F/∂V², α = (∂s/∂V)/B with s the entropy, and Cp = Cv + T·V·B·α².

| T (K) | Volume (Å³/atom) | B (GPa) | α volume (10⁻⁶/K) | The same to first order | Cp (J/(K mol of atoms)) |
| --- | --- | --- | --- | --- | --- |
| 0 | 42.6880 | 7.1 | 0.0 | 0.0 | 0.000 |
| 50 | 42.8847 | 6.6 | 145.1 | 124.1 | 16.755 |
| 75 | 43.0524 | 6.2 | 166.2 | 135.4 | 19.490 |
| 100 | 43.2417 | 5.9 | 183.6 | 141.4 | 21.263 |
| 125 | 43.4496 | 5.5 | 200.4 | 144.9 | 22.531 |
| 150 | 43.6775 | 5.1 | 218.5 | 147.1 | 23.504 |

By 200 K the least free energy has left the volumes in the fit, and no value is given.

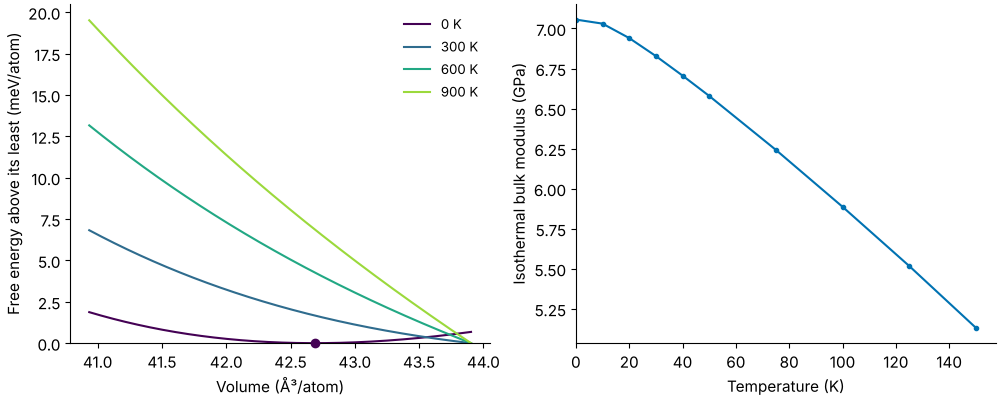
The fitted quasi-harmonic free energy of S4 against volume, each curve measured from its own lowest value, with a dot on each minimum that lies inside the range (left). The bulk modulus is the curvature at the minimum (right).

#### Error bars

The first-order calculation was repeated with a supercell of 112 atoms, a mesh of 8×8×4 and strains of ±1.0%. Its lowest mode is 0.10 THz. At 300 K the two runs give the following.

| Run | α along a (10⁻⁶/K) | along b | along c | α volume | γ = αBV/Cv | Static B (GPa) | Cp (J/(K mol of atoms)) | Entropy (J/(K mol of atoms)) |
| --- | --- | --- | --- | --- | --- | --- | --- | --- |
| Main | 35.89 | 52.78 | 59.53 | 151.61 | 1.18 | 7.35 | 25.51 | 55.09 |
| Repeated | 35.96 | 53.07 | 60.74 | 153.09 | 1.19 | 7.37 | 25.54 | 55.11 |

The route over volume ends at 150 K, so the two theories' difference there is carried to 300 K in proportion to the temperature.

| Value | Source | Arithmetic | Change |
| --- | --- | --- | --- |
| Volume expansion, first order (10⁻⁶/K) | supercell, mesh and strain | 153.09 − 151.61 | 1.48 |
| Volume expansion, first order (10⁻⁶/K) | the two theories | (218.52 − 147.10) × 300/150 | 142.84 |
| Grüneisen parameter, αBV/Cv | supercell, mesh and strain | 1.19 − 1.18 | 0.01 |
| Grüneisen parameter, αBV/Cv | the two theories | 142.84 × 0.0078, which is BV/Cv in 10⁶ K | 1.11 |
| Cp (J/(K mol of atoms)) | supercell, mesh and strain | 25.54 − 25.51 | 0.03 |
| Cp (J/(K mol of atoms)) | the expansion's bar | 2 × 142.85/151.61 × 1.33, which is Cp − Cv | 2.51 |
| Vibrational entropy (J/(K mol of atoms)) | supercell, mesh and strain | 55.11 − 55.09 | 0.02 |
| Static bulk modulus (GPa) | supercell, mesh and strain | 7.37 − 7.35 | 0.02 |

A value's bar is the root of the sum of the squares of its changes, and at least one in the last place that is printed.

### The polymorph's values

| At 300 K | Value | Error bar | The bar covers |
| --- | --- | --- | --- |
| Volume expansion, first order (10⁻⁶/K) | 151.6 | ±142.8 | supercell, mesh and strain; the two theories |
| Grüneisen parameter, αBV/Cv | 1.18 | ±1.11 | supercell, mesh and strain; the two theories |
| Cp (J/(K mol of atoms)) | 25.51 | ±2.51 | supercell, mesh and strain; the expansion's bar |
| Vibrational entropy (J/(K mol of atoms)) | 55.09 | ±0.02 | supercell, mesh and strain |
| Static bulk modulus (GPa) | 7.4 | ±0.1 | supercell, mesh and strain |
| Cp (J/(g K)) | 0.162 | ±0.016 | supercell, mesh and strain; the expansion's bar |
| Debye temperature of the hot limit, from the mean square frequency (K) | 244 | not calculated | nothing |

The linear expansion of S4 at 300 K, to first order and in 10⁻⁶/K, is:

| Run | Along a | Along b | Along c | Least principal value | Middle | Greatest |
| --- | --- | --- | --- | --- | --- | --- |
| Main | 35.9 | 52.8 | 59.5 | 34.4 | 52.6 | 64.6 |
| Repeated with other settings | 36.0 | 53.1 | 60.7 | 34.7 | 52.9 | 65.6 |

As a test, six supercells were drawn from the harmonic phonons' own distribution of displacements, with zero-point motion. This is the rms force that the harmonic constants miss in them, as a share of the whole, at the first of 100, 300 and 600 K where it passes 40%. A large share need not shift an element's mean frequency much.

| T (K) | All atoms of S4 | Mg | Al | At |
| --- | --- | --- | --- | --- |
| 300 | 35% | 47% | 28% | 35% |
| 600 | 52% | 64% | 41% | 52% |

No bar covers anharmonicity beyond the quasi-harmonic level or the functional's error. In S4 52% of the rms force at 600 K isn't harmonic, so its values at that temperature and above are rough. For Mg in S4 47% of the rms force isn't harmonic at 300 K, so that element's motion is rough from there. No separate long-range electric term is added to the phonons, so the splitting of longitudinal from transverse optical modes is missing at Γ and rough near it. Values above room temperature assume that the phase survives.

## Thermal conductivity of the lattice of polymorph S4

The potential here is PET-MAD (pet-mad-s v1.6.0), an open one that learned r²SCAN and covers these elements. It has no spin–orbit coupling, and no bar covers that. At is given a mass of 209.99, and the heat and damage of radioactive decay are left out.

Phonons carry heat in two ways. Each mode travels as a particle until it is scattered, which gives κ = Σ c·v·v·τ/V from its heat capacity c, group velocity v and lifetime τ. Where branches lie closer together than their widths, heat also passes between them like a wave. That second part, the coherence, comes from the terms of the Green–Kubo formula that join two different branches at one wave vector, each weighted by a Lorentzian of their difference in frequency with the sum of their widths. It is negligible in simple crystals, but its share grows with temperature, and it can dominate in large or soft cells. Both need the modes' widths, and so the cubic part of the energy.

### Polymorph S4

The structure (28 atoms in the primitive cell) is at rest in the potential, and its harmonic constants come from a supercell of 168 atoms.

#### How anharmonic it is

Six supercells were drawn at each temperature from the harmonic phonons' own distribution of displacements, with zero-point motion and without modes under 0.3 THz. The measure is the rms of the force that the harmonic constants miss, over the rms of the whole force. Perturbation theory is taken here to be rough where that passes 0.4.

| T (K) | All atoms | Mg | Al | At |
| --- | --- | --- | --- | --- |
| 100 | 0.219 | 0.330 | 0.184 | 0.223 |
| 300 | 0.347 | 0.472 | 0.281 | 0.350 |
| 600 | 0.519 | 0.637 | 0.412 | 0.521 |

#### Third-order force constants

Each atom of the primitive cell was moved by ±0.03 Å along each axis, together with each atom within 6.73 Å of it, in a supercell of 112 atoms. That took 26,640 supercells. From the force F on a third atom, Φ = −[F(+,+) − F(+,−) − F(−,+) + F(−,−)]/(4h²), where h is the step. The constants were kept for the 9,568 ordered sets of three atoms, the first in the primitive cell, that all lie within that range of one another. They should not depend on the order of the three, and averaging over the orders changed them by 1.37%. They should also sum to zero over any one atom, since moving the whole crystal costs nothing. The cut-off breaks that rule slightly, and restoring it changed them by 1.20%.

#### Widths

A mode decays into two others, or merges with one, at a rate given by the golden rule, and its width is that rate over 2π. The sum runs over a mesh of 168 wave vectors, of which 85 are distinct, with tetrahedra for the conservation of energy. Natural isotopes add a width that doesn't depend on temperature. Widths here are full widths in THz, and a lifetime is τ = 1/(2π × width). These are the optical modes at Γ. The rule fails for a mode that is wider than its frequency, and overstates the isotopes' width in a flat branch. No separate long-range electric term is added to the phonons, so the splitting of longitudinal from transverse optical modes is missing at Γ and rough near it.

| Mode | THz | Width at 100 K | 300 K | 600 K | From isotopes | Lifetime at 300 K (ps) |
| --- | --- | --- | --- | --- | --- | --- |
| 4 | 0.30 | 0.0056 | 0.0169 | 0.0339 | 0.0000 | 9.41 |
| 5 | 0.31 | 0.0058 | 0.0175 | 0.0351 | 0.0000 | 9.08 |
| 6 | 0.51 | 0.0083 | 0.0254 | 0.0509 | 0.0000 | 6.27 |
| 7 | 0.51 | 0.0079 | 0.0242 | 0.0484 | 0.0000 | 6.59 |
| 8 | 0.58 | 0.0155 | 0.0472 | 0.0946 | 0.0000 | 3.37 |
| 9 | 0.61 | 0.0118 | 0.0358 | 0.0717 | 0.0000 | 4.45 |
| 10 | 0.66 | 0.0111 | 0.0339 | 0.0679 | 0.0000 | 4.70 |
| 11 | 0.73 | 0.0104 | 0.0317 | 0.0635 | 0.0000 | 5.02 |
| 12 | 0.79 | 0.0094 | 0.0286 | 0.0573 | 0.0000 | 5.57 |
| 13 | 0.81 | 0.0098 | 0.0300 | 0.0601 | 0.0000 | 5.31 |
| 14 | 0.82 | 0.0092 | 0.0284 | 0.0569 | 0.0000 | 5.61 |
| 15 | 0.85 | 0.0079 | 0.0239 | 0.0479 | 0.0000 | 6.66 |
| 16 | 0.91 | 0.0092 | 0.0280 | 0.0562 | 0.0000 | 5.68 |
| 17 | 0.93 | 0.0098 | 0.0298 | 0.0597 | 0.0000 | 5.34 |
| 18 | 1.01 | 0.0070 | 0.0215 | 0.0430 | 0.0000 | 7.42 |
| 19 | 1.02 | 0.0062 | 0.0192 | 0.0385 | 0.0000 | 8.30 |
| 20 | 1.07 | 0.0085 | 0.0288 | 0.0583 | 0.0000 | 5.53 |
| 21 | 1.08 | 0.0109 | 0.0384 | 0.0782 | 0.0000 | 4.14 |
| 22 | 1.10 | 0.0095 | 0.0308 | 0.0621 | 0.0000 | 5.17 |
| 23 | 1.11 | 0.0166 | 0.0595 | 0.1212 | 0.0000 | 2.67 |
| 24 | 1.14 | 0.0097 | 0.0324 | 0.0657 | 0.0000 | 4.91 |
| 25 | 1.14 | 0.0099 | 0.0311 | 0.0626 | 0.0000 | 5.11 |
| 26 | 1.14 | 0.0110 | 0.0355 | 0.0716 | 0.0000 | 4.49 |
| 27 | 1.15 | 0.0171 | 0.0618 | 0.1261 | 0.0000 | 2.57 |
| 28 | 1.19 | 0.0154 | 0.0546 | 0.1111 | 0.0000 | 2.92 |
| 29 | 1.22 | 0.0059 | 0.0178 | 0.0356 | 0.0000 | 8.96 |
| 30 | 1.23 | 0.0066 | 0.0200 | 0.0400 | 0.0000 | 7.96 |
| 31 | 1.25 | 0.0102 | 0.0308 | 0.0615 | 0.0000 | 5.17 |
| 32 | 1.33 | 0.0267 | 0.0809 | 0.1621 | 0.0000 | 1.97 |
| 33 | 1.36 | 0.0150 | 0.0486 | 0.0980 | 0.0000 | 3.28 |
| 34 | 1.36 | 0.0154 | 0.0528 | 0.1071 | 0.0000 | 3.02 |
| 35 | 1.37 | 0.0168 | 0.0556 | 0.1124 | 0.0000 | 2.86 |
| 36 | 1.39 | 0.0167 | 0.0556 | 0.1125 | 0.0000 | 2.86 |
| 37 | 1.39 | 0.0147 | 0.0528 | 0.1076 | 0.0000 | 3.02 |
| 38 | 1.40 | 0.0186 | 0.0643 | 0.1306 | 0.0000 | 2.48 |
| 39 | 1.42 | 0.0254 | 0.0784 | 0.1573 | 0.0000 | 2.03 |
| 40 | 1.44 | 0.0219 | 0.0663 | 0.1329 | 0.0000 | 2.40 |
| 41 | 1.48 | 0.0169 | 0.0546 | 0.1101 | 0.0000 | 2.91 |
| 42 | 1.50 | 0.0339 | 0.1020 | 0.2041 | 0.0000 | 1.56 |
| 43 | 1.52 | 0.0390 | 0.1173 | 0.2348 | 0.0000 | 1.36 |
| 44 | 1.56 | 0.0166 | 0.0514 | 0.1032 | 0.0000 | 3.10 |
| 45 | 1.58 | 0.0196 | 0.0599 | 0.1202 | 0.0000 | 2.66 |
| 46 | 1.60 | 0.0076 | 0.0244 | 0.0492 | 0.0000 | 6.52 |
| 47 | 1.60 | 0.0079 | 0.0247 | 0.0496 | 0.0000 | 6.45 |
| 48 | 1.62 | 0.0161 | 0.0601 | 0.1229 | 0.0000 | 2.65 |
| 49 | 1.62 | 0.0179 | 0.0660 | 0.1349 | 0.0000 | 2.41 |
| 50 | 1.72 | 0.0168 | 0.0516 | 0.1034 | 0.0000 | 3.09 |
| 51 | 1.77 | 0.0143 | 0.0431 | 0.0864 | 0.0000 | 3.69 |
| 52 | 1.79 | 0.0138 | 0.0414 | 0.0828 | 0.0000 | 3.85 |
| 53 | 1.93 | 0.0369 | 0.1258 | 0.2551 | 0.0000 | 1.27 |
| 54 | 1.93 | 0.0368 | 0.1249 | 0.2531 | 0.0000 | 1.27 |
| 55 | 2.03 | 0.0146 | 0.0437 | 0.0875 | 0.0000 | 3.64 |
| 56 | 2.05 | 0.0404 | 0.1326 | 0.2679 | 0.0000 | 1.20 |
| 57 | 2.89 | 0.0283 | 0.0854 | 0.1711 | 0.0000 | 1.86 |
| 58 | 2.91 | 0.0308 | 0.0933 | 0.1870 | 0.0000 | 1.71 |
| 59 | 3.02 | 0.0113 | 0.0334 | 0.0668 | 0.0000 | 4.76 |
| 60 | 3.03 | 0.0123 | 0.0367 | 0.0734 | 0.0000 | 4.34 |
| 61 | 3.52 | 0.1805 | 0.5861 | 1.1817 | 0.0000 | 0.272 |
| 62 | 3.55 | 0.1953 | 0.6389 | 1.2891 | 0.0144 | 0.244 |
| 63 | 3.61 | 0.2120 | 0.6882 | 1.3876 | 0.0104 | 0.228 |
| 64 | 3.66 | 0.2508 | 0.8152 | 1.6437 | 0.0598 | 0.182 |
| 65 | 3.78 | 0.2678 | 0.9044 | 1.8306 | 0.0070 | 0.175 |
| 66 | 3.79 | 0.1969 | 0.6538 | 1.3210 | 0.0055 | 0.241 |
| 67 | 4.53 | 0.3917 | 1.1808 | 2.3634 | 0.0091 | 0.134 |
| 68 | 4.55 | 0.4230 | 1.2799 | 2.5629 | 0.0086 | 0.124 |
| 69 | 5.00 | 1.1680 | 3.2717 | overdamped | 0.0067 | 0.0485 |
| 70 | 5.00 | 1.1700 | 3.2752 | overdamped | 0.0057 | 0.0485 |
| 71 | 5.48 | 0.0409 | 0.1627 | 0.3373 | 0.0000 | 0.978 |
| 72 | 5.53 | 0.0545 | 0.2432 | 0.5114 | 0.0000 | 0.654 |
| 73 | 5.82 | 0.3119 | 0.8533 | 1.6903 | 0.0042 | 0.186 |
| 74 | 6.31 | 0.4045 | 1.1043 | 2.1866 | 0.0002 | 0.144 |
| 75 | 7.17 | 0.0422 | 0.1252 | 0.2503 | 0.0000 | 1.27 |
| 76 | 7.25 | 0.0418 | 0.1219 | 0.2432 | 0.0000 | 1.31 |
| 77 | 7.93 | 0.0347 | 0.0988 | 0.1968 | 0.0000 | 1.61 |
| 78 | 7.94 | 0.0389 | 0.1173 | 0.2352 | 0.0000 | 1.36 |
| 79 | 8.49 | 0.0482 | 0.1194 | 0.2336 | 0.0000 | 1.33 |
| 80 | 8.62 | 0.0286 | 0.0723 | 0.1417 | 0.0000 | 2.20 |
| 81 | 10.82 | 0.0005 | 0.0016 | 0.0033 | 0.0000 | 98.0 |
| 82 | 10.83 | 0.0007 | 0.0021 | 0.0043 | 0.0000 | 74.7 |
| 83 | 11.19 | 0.0657 | 0.1374 | 0.2624 | 0.0000 | 1.16 |
| 84 | 11.32 | 0.0443 | 0.0940 | 0.1799 | 0.0000 | 1.69 |

Over the whole mesh at 300 K, with the branches numbered by frequency and the means weighted by heat capacity:

| Branch | Mean THz | Heat capacity (kJ/(m³ K)) | Mean speed (km/s) | Mean width (THz) | Particle conductivity (mW/(m K)) |
| --- | --- | --- | --- | --- | --- |
| 1 | 0.42 | 11.6 | 0.644 | 0.0195 | 21.5 |
| 2 | 0.46 | 11.5 | 0.580 | 0.0225 | 18.3 |
| 3 | 0.52 | 11.5 | 0.560 | 0.0257 | 14.5 |
| 4 | 0.55 | 11.6 | 0.475 | 0.0264 | 10.2 |
| 5 | 0.59 | 11.6 | 0.461 | 0.0291 | 9.9 |
| 6 | 0.64 | 11.6 | 0.402 | 0.0305 | 6.2 |
| 7 | 0.66 | 11.6 | 0.285 | 0.0321 | 2.2 |
| 8 | 0.70 | 11.6 | 0.273 | 0.0344 | 1.7 |
| 9 | 0.72 | 11.6 | 0.320 | 0.0344 | 2.4 |
| 10 | 0.75 | 11.6 | 0.358 | 0.0334 | 4.1 |
| 11 | 0.79 | 11.6 | 0.201 | 0.0317 | 1.2 |
| 12 | 0.81 | 11.6 | 0.298 | 0.0303 | 3.7 |
| 13 | 0.83 | 11.6 | 0.167 | 0.0296 | 0.8 |
| 14 | 0.85 | 11.6 | 0.190 | 0.0285 | 1.0 |
| 15 | 0.87 | 11.6 | 0.192 | 0.0284 | 1.1 |
| 16 | 0.89 | 11.6 | 0.200 | 0.0285 | 1.2 |
| 17 | 0.92 | 11.6 | 0.158 | 0.0275 | 0.7 |
| 18 | 0.94 | 11.6 | 0.269 | 0.0262 | 2.3 |
| 19 | 0.98 | 11.6 | 0.421 | 0.0266 | 5.6 |
| 20 | 1.01 | 11.6 | 0.292 | 0.0263 | 2.8 |
| 21 | 1.04 | 11.6 | 0.343 | 0.0268 | 3.9 |
| 22 | 1.06 | 11.6 | 0.499 | 0.0299 | 7.4 |
| 23 | 1.10 | 11.6 | 0.298 | 0.0291 | 3.0 |
| 24 | 1.13 | 11.6 | 0.311 | 0.0312 | 2.5 |
| 25 | 1.15 | 11.6 | 0.255 | 0.0340 | 1.9 |
| 26 | 1.17 | 11.6 | 0.214 | 0.0356 | 1.1 |
| 27 | 1.19 | 11.6 | 0.222 | 0.0386 | 1.4 |
| 28 | 1.21 | 11.6 | 0.293 | 0.0383 | 1.8 |
| 29 | 1.23 | 11.6 | 0.240 | 0.0478 | 1.0 |
| 30 | 1.25 | 11.6 | 0.313 | 0.0498 | 1.7 |
| 31 | 1.27 | 11.6 | 0.216 | 0.0553 | 0.8 |
| 32 | 1.29 | 11.6 | 0.311 | 0.0546 | 1.8 |
| 33 | 1.31 | 11.6 | 0.227 | 0.0585 | 0.8 |
| 34 | 1.33 | 11.6 | 0.248 | 0.0545 | 1.0 |
| 35 | 1.35 | 11.6 | 0.188 | 0.0536 | 0.6 |
| 36 | 1.36 | 11.6 | 0.217 | 0.0530 | 0.9 |
| 37 | 1.38 | 11.6 | 0.216 | 0.0550 | 1.0 |
| 38 | 1.40 | 11.6 | 0.185 | 0.0552 | 0.8 |
| 39 | 1.41 | 11.6 | 0.149 | 0.0594 | 0.4 |
| 40 | 1.42 | 11.6 | 0.149 | 0.0640 | 0.3 |
| 41 | 1.44 | 11.6 | 0.148 | 0.0626 | 0.5 |
| 42 | 1.46 | 11.6 | 0.132 | 0.0720 | 0.3 |
| 43 | 1.48 | 11.6 | 0.284 | 0.0704 | 1.8 |
| 44 | 1.50 | 11.6 | 0.299 | 0.0683 | 2.6 |
| 45 | 1.56 | 11.6 | 0.301 | 0.0595 | 3.1 |
| 46 | 1.58 | 11.6 | 0.097 | 0.0511 | 0.2 |
| 47 | 1.61 | 11.6 | 0.227 | 0.0626 | 1.5 |
| 48 | 1.66 | 11.6 | 0.332 | 0.0543 | 1.8 |
| 49 | 1.69 | 11.6 | 0.323 | 0.0597 | 1.3 |
| 50 | 1.71 | 11.6 | 0.263 | 0.0578 | 0.9 |
| 51 | 1.74 | 11.5 | 0.215 | 0.0505 | 0.7 |
| 52 | 1.76 | 11.5 | 0.222 | 0.0509 | 0.7 |
| 53 | 1.94 | 11.5 | 0.120 | 0.1153 | 0.1 |
| 54 | 1.95 | 11.5 | 0.085 | 0.1127 | 0.1 |
| 55 | 1.99 | 11.5 | 0.138 | 0.1099 | 0.1 |
| 56 | 2.00 | 11.5 | 0.142 | 0.1182 | 0.1 |
| 57 | 2.91 | 11.4 | 0.062 | 0.0615 | 0.0 |
| 58 | 2.93 | 11.4 | 0.062 | 0.0768 | 0.0 |
| 59 | 2.99 | 11.4 | 0.094 | 0.0507 | 0.1 |
| 60 | 3.01 | 11.4 | 0.076 | 0.0517 | 0.1 |
| 61 | 3.58 | 11.3 | 0.264 | 0.7813 | 0.1 |
| 62 | 3.62 | 11.3 | 0.218 | 0.7941 | 0.0 |
| 63 | 3.69 | 11.3 | 0.258 | 0.7976 | 0.1 |
| 64 | 3.72 | 11.3 | 0.244 | 0.7804 | 0.1 |
| 65 | 3.97 | 11.2 | 1.050 | 0.9223 | 0.9 |
| 66 | 4.10 | 11.2 | 1.508 | 1.0022 | 1.8 |
| 67 | 4.46 | 11.1 | 1.592 | 1.5379 | 1.3 |
| 68 | 4.72 | 11.1 | 1.791 | 1.9081 | 1.5 |
| 69 | 5.19 | 11.0 | 1.430 | 2.3261 | 0.8 |
| 70 | 5.35 | 10.9 | 1.140 | 1.7963 | 0.6 |
| 71 | 5.56 | 10.9 | 0.982 | 1.2903 | 0.7 |
| 72 | 5.67 | 10.9 | 0.815 | 1.0713 | 0.8 |
| 73 | 5.93 | 10.8 | 1.202 | 0.4102 | 7.1 |
| 74 | 6.08 | 10.7 | 1.511 | 0.4555 | 7.8 |
| 75 | 6.89 | 10.5 | 0.844 | 0.1646 | 3.1 |
| 76 | 6.96 | 10.5 | 0.836 | 0.1606 | 3.0 |
| 77 | 8.16 | 10.1 | 0.536 | 0.0966 | 1.9 |
| 78 | 8.19 | 10.1 | 0.584 | 0.0952 | 2.3 |
| 79 | 8.49 | 10.0 | 0.148 | 0.1679 | 0.1 |
| 80 | 8.56 | 10.0 | 0.179 | 0.1496 | 0.2 |
| 81 | 10.88 | 9.1 | 0.162 | 0.0032 | 6.5 |
| 82 | 10.91 | 9.1 | 0.182 | 0.0037 | 6.1 |
| 83 | 11.08 | 9.0 | 0.284 | 0.0577 | 3.0 |
| 84 | 11.15 | 9.0 | 0.382 | 0.0658 | 2.9 |

The heat capacity comes to 0.947 MJ/(m³ K), and the last column to 0.214 W/(m K). The mean mode moves at 0.40 km/s and has a width of 0.23 THz, against a mean spacing between branches of 11.31/84 = 0.13 THz. Weighted by the particle conductivity, the median speed is 0.80 km/s, the median lifetime 5.8 ps and the median mean free path 4.0 nm.

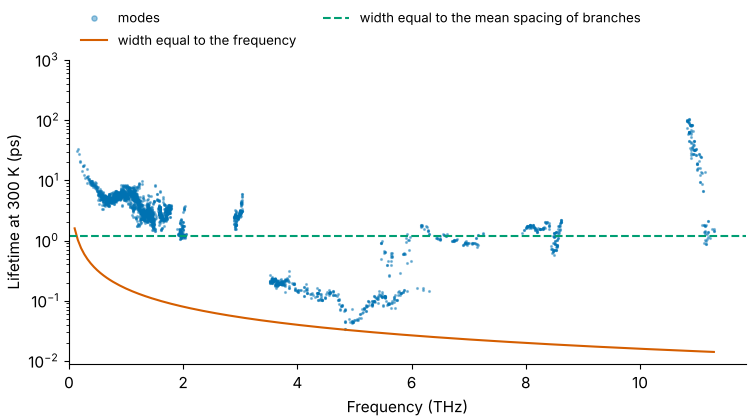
The lifetimes at 300 K of 2,500 modes of S4, picked at random from the mesh's distinct wave vectors. Modes below the dashed line overlap their neighbours, as do some above it where branches crowd. Below the solid line a mode would hardly oscillate, and none of those drawn lies there.

#### The conductivity

Conductivities are in W/(m K). x, y and z are the Cartesian axes in which the conventional cell's unit vectors are a = (−1.000, −0.001, −0.001), b = (0.000, −1.000, −0.001), c = (−0.198, −0.116, 0.973).

| T (K) | xx | yy | zz | yz | xz | xy | Mean as particles | Mean between branches | Mean in total | Width ÷ frequency, capped at 100%, mean by heat capacity |
| --- | --- | --- | --- | --- | --- | --- | --- | --- | --- | --- |
| 50 | 1.974 | 1.554 | 0.207 | −0.011 | −0.005 | −0.031 | 1.169 | 0.077 | 1.245 | 0.7% |
| 100 | 1.136 | 0.794 | 0.109 | −0.005 | −0.002 | −0.014 | 0.575 | 0.104 | 0.680 | 2.1% |
| 150 | 0.874 | 0.573 | 0.081 | −0.004 | −0.002 | −0.009 | 0.400 | 0.109 | 0.509 | 3.4% |
| 200 | 0.724 | 0.463 | 0.069 | −0.003 | −0.001 | −0.007 | 0.310 | 0.108 | 0.418 | 4.6% |
| 300 | 0.547 | 0.347 | 0.059 | −0.002 | −0.001 | −0.005 | 0.214 | 0.104 | 0.318 | 6.9% |
| 400 | 0.446 | 0.286 | 0.056 | −0.002 | −0.001 | −0.004 | 0.163 | 0.100 | 0.263 | 9.2% |
| 500 | 0.381 | 0.248 | 0.055 | −0.001 | −0.001 | −0.003 | 0.131 | 0.097 | 0.228 | 11.5% |
| 600 | 0.337 | 0.223 | 0.056 | −0.001 | −0.001 | −0.003 | 0.110 | 0.095 | 0.205 | 13.6% |
| 750 | 0.290 | 0.196 | 0.057 | −0.001 | −0.001 | −0.002 | 0.088 | 0.093 | 0.181 | 16.7% |
| 900 | 0.258 | 0.178 | 0.059 | −0.001 | −0.001 | −0.002 | 0.074 | 0.092 | 0.165 | 19.7% |

At 300 K the principal values are 0.0587, 0.347 and 0.547, and the terms between branches give 33% of the mean. From 300 to 600 K the mean goes as T to the power −0.63, where particles with a classical heat capacity would give −1. The value at 50 K hangs on few modes, and is the least sure.

With the heat capacity C, the mean conductivity gives the diffusivity κ/C, which sets how fast a change of temperature spreads, and the effusivity √(κC), which sets how much heat a surface takes up.

| T (K) | κ (W/(m K)) | C (MJ/(m³ K)) | Diffusivity (mm²/s) | Effusivity (W √s/(m² K)) |
| --- | --- | --- | --- | --- |
| 100 | 0.680 | 0.810 | 0.839 | 740 |
| 300 | 0.318 | 0.947 | 0.336 | 550 |
| 600 | 0.205 | 0.968 | 0.212 | 450 |

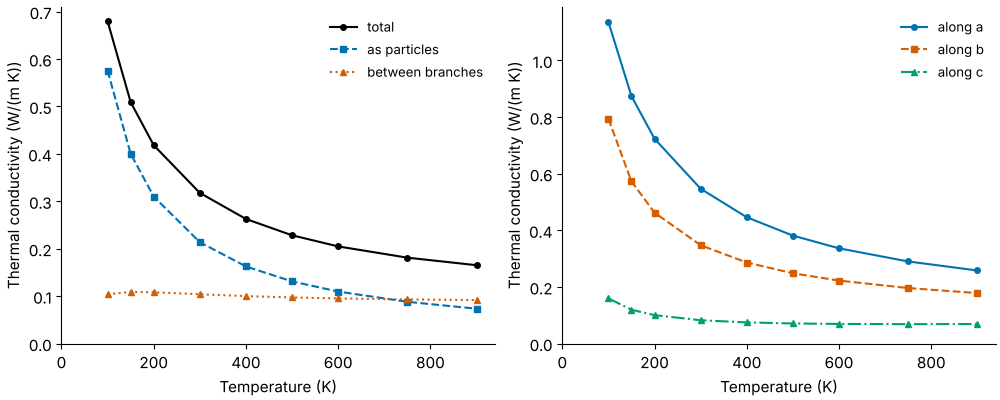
The lattice's thermal conductivity of S4, from the first run (on a mesh, with Lorentzian lines), as the mean over directions with its two parts (left), and in total along the conventional cell's axes (right).

#### Which phonons carry it

| Frequency (THz) | Particle conductivity at 300 K (mW/(m K)) |
| --- | --- |
| 0.00 to 0.57 | 73.0 |
| 0.57 to 1.13 | 53.9 |
| 1.13 to 1.70 | 31.4 |
| 1.70 to 2.26 | 2.6 |
| 2.26 to 2.83 | 0.0 |
| 2.83 to 3.40 | 0.3 |
| 3.40 to 3.96 | 1.2 |
| 3.96 to 4.53 | 3.1 |
| 4.53 to 5.09 | 1.6 |
| 5.09 to 5.66 | 3.1 |
| 5.66 to 6.23 | 10.5 |
| 6.23 to 6.79 | 6.7 |
| 6.79 to 7.36 | 3.4 |
| 7.36 to 7.93 | 0.0 |
| 7.93 to 8.49 | 4.3 |
| 8.49 to 9.06 | 0.2 |
| 9.06 to 9.62 | 0.0 |
| 9.62 to 10.19 | 0.0 |
| 10.19 to 10.76 | 0.0 |
| 10.76 to 11.32 | 18.5 |

| Mean free path up to (nm) | Share of the particle conductivity |
| --- | --- |
| 0.12 | 0.5% |
| 0.24 | 2.1% |
| 0.48 | 5.0% |
| 0.96 | 10.2% |
| 1.9 | 26.4% |
| 3.9 | 49.0% |
| 7.7 | 70.7% |
| 15 | 88.9% |
| 31 | 99.4% |

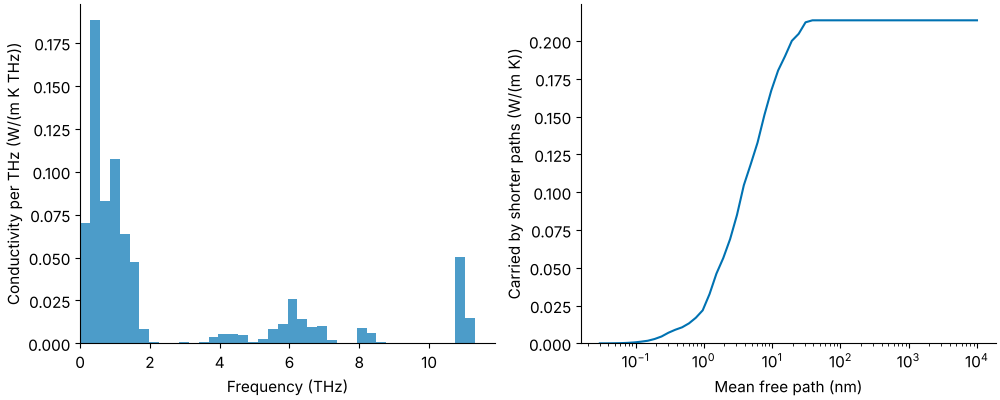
Which phonons of S4 carry the particle part of the conductivity at 300 K, by frequency (left) and accumulated over mean free path (right). Half of it comes from under 1.0 THz, and half from paths shorter than 4.0 nm.

Walls a distance L apart add a rate of about v/L to each mode. This is the mean conductivity with them, taking the terms between branches as unchanged, beside that of an isotopically pure crystal.

| T (K) | Large crystal | L = 10 nm | L = 30 nm | L = 100 nm | L = 1,000 nm | No isotopes |
| --- | --- | --- | --- | --- | --- | --- |
| 100 | 0.680 | 0.364 | 0.489 | 0.594 | 0.668 | 0.680 |
| 300 | 0.318 | 0.249 | 0.284 | 0.305 | 0.316 | 0.318 |
| 600 | 0.205 | 0.182 | 0.195 | 0.201 | 0.205 | 0.205 |

#### Convergence

At 300 K, as means over directions in W/(m K):

| Run | Wave vectors | Range of the constants (Å) | As particles | Between branches | Total |
| --- | --- | --- | --- | --- | --- |
| Main | 168 | 6.73 | 0.214 | 0.104 | 0.318 |
| Coarser mesh | 90 | 6.73 | 0.210 | 0.107 | 0.317 |
| Coarser mesh and shorter range | 90 | 5.52 | 0.221 | 0.107 | 0.328 |

The runs' differences give an error bar on the mean at 300 K. Where the finer mesh gives more, what a mesh misses is taken to go as its spacing.

| Source | Arithmetic | Change (W/(m K)) |
| --- | --- | --- |
| Mesh, carried on to an endless one | (0.318 − 0.317)/(∛(168/90) − 1) | 0.004 |
| Range of the constants | 0.328 − 0.317 | 0.011 |

The root of the sum of their squares is 0.012 W/(m K).

A finite mesh misses the longest sound waves, and relaxation times treat collisions that keep the crystal momentum as if they resisted the flow. Both tend to make the value too low, and leaving out four-phonon scattering and defects makes it too high.

### The polymorph's values

At 300 K the mean is 0.318 ± 0.012 W/(m K). That bar is the mean's alone, and covers the mesh and the range of the third-order constants, but those constants weren't tested against DFT for S4. It doesn't cover the harmonic supercell's size, four-phonon scattering, the shift of frequencies with temperature or defects, which may matter more.

At 300 K S4 conducts 0.547, 0.347 and 0.0825 W/(m K) along its conventional axes a, b and c. Half of its particle part comes from mean free paths under 4.0 nm, and grains of 30 nm would bring the mean down to 0.284 W/(m K).

The formula for the coherence counts beating within one layer, chain or molecular unit as flow, even where no force joins that unit to the next. So it can overstate the conductivity across weak bonds, and with it the mean, which the bar doesn't cover. In S4 52% of the rms force at 600 K isn't harmonic, so its values at that temperature and above are rough. For Mg in S4 47% of the rms force isn't harmonic at 300 K, so that element's motion is rough from there. No separate long-range electric term is added to the phonons, so the splitting of longitudinal from transverse optical modes is missing at Γ and rough near it. The values are for a perfect crystal, and assume that the phase survives at each temperature.



## Powder patterns and thermal motion of polymorph S4

DFT here is VASP in r²SCAN+rVV10.

The potential here is PET-MAD (pet-mad-s v1.6.0), an open one that learned r²SCAN and covers these elements. It has no spin–orbit coupling, and no bar covers that. At is given a mass of 209.99, and the heat and damage of radioactive decay are left out.

A powder pattern is how a laboratory would recognise the phase. The lines' places follow from the cell by Bragg's law, λ = 2d sin θ, and their strengths from the structure factor F = Σ f·exp(−2π² g·U·g)·exp(2πi g·r), summed over the atoms. Here g is the reciprocal vector of length 1/d, r an atom's place, U its tensor of mean square displacements, and f its scattering strength. For X-rays f starts at the atomic number and falls with sin θ/λ, and for neutrons it's a fixed length, which doesn't grow with the atomic number. Both come from standard tables for neutral, natural atoms. The wavelength is set to λ = 1.5406 Å (copper Kα₁) throughout.

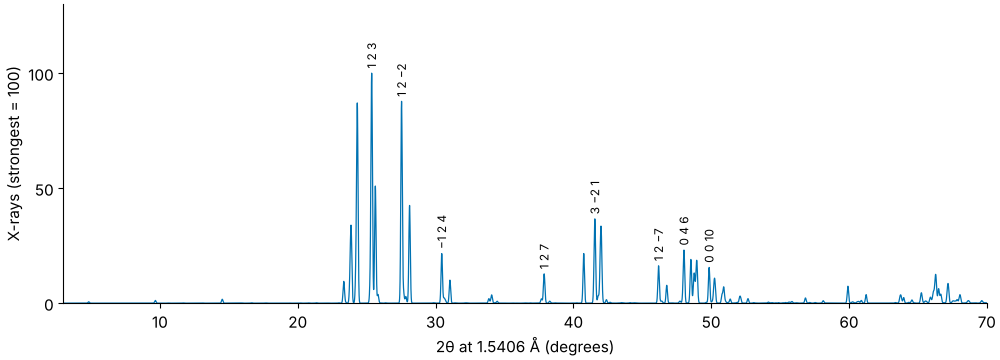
The calculated powder pattern of S4, for X-rays. Lines are given a full width of 0.12°, and some strong peaks are labelled, in the conventional cell of S4, by the reflection that adds the most at their top.

### Polymorph S4

DFT's static cell, in P1, has a = 7.393, b = 8.708 and c = 18.420 Å, with α = 83.2°, β = 78.8° and γ = 89.9°. The thermal strain comes from PET-MAD's phonons in twelve strained cells. To first order it is the elastic compliance times Σ E·γ/V, where E is a mode's energy with its zero-point part, γ its Grüneisen tensor and V the volume. At 300 K that gives 1.12%, 1.62% and 1.81% along a, b and c. The cell then has a = 7.476, b = 8.849 and c = 18.754 Å, with α = 83.2°, β = 79.1° and γ = 89.9°, which is 4.7% larger in volume. The fractional coordinates are left as DFT's.

#### Thermal motion

An atom of mass m has U = Σ E·e·e*/(m·ω²), averaged over the mesh's wave vectors and summed over the branches, where E is a mode's energy with its zero-point part and e the atom's part of its eigenvector. These come from PET-MAD's harmonic phonons, on a mesh of 12×10×4. A finite mesh misses a little of the longest waves' motion. At 300 K the distinct sites have the following, in Å², with B = 8π²U for the mean.

| Element and Wyckoff letter | x | y | z | Least U | Middle | Greatest | Mean U | B |
| --- | --- | --- | --- | --- | --- | --- | --- | --- |
| Mg a | 0.9740 | 0.7853 | 0.9995 | 0.0280 | 0.0312 | 0.0409 | 0.0334 | 2.64 |
| Mg a | 0.9753 | 0.2855 | 0.9997 | 0.0288 | 0.0305 | 0.0436 | 0.0343 | 2.71 |
| Mg a | 0.4749 | 0.0354 | 0.0003 | 0.0283 | 0.0309 | 0.0423 | 0.0338 | 2.67 |
| Mg a | 0.4740 | 0.5358 | 0.9993 | 0.0287 | 0.0307 | 0.0422 | 0.0339 | 2.67 |
| Al a | 0.1392 | 0.7025 | 0.3641 | 0.0268 | 0.0325 | 0.0332 | 0.0309 | 2.44 |
| Al a | 0.5077 | 0.8674 | 0.6361 | 0.0273 | 0.0326 | 0.0335 | 0.0311 | 2.46 |
| Al a | 0.6413 | 0.4341 | 0.3642 | 0.0267 | 0.0321 | 0.0335 | 0.0308 | 2.43 |
| Al a | 0.0069 | 0.1356 | 0.6364 | 0.0276 | 0.0326 | 0.0338 | 0.0313 | 2.47 |
| At a | 0.0506 | 0.6480 | 0.5055 | 0.0327 | 0.0378 | 0.0403 | 0.0370 | 2.92 |
| At a | 0.8283 | 0.7088 | 0.3000 | 0.0266 | 0.0317 | 0.0547 | 0.0377 | 2.97 |
| At a | 0.6889 | 0.8108 | 0.9030 | 0.0246 | 0.0260 | 0.0304 | 0.0270 | 2.13 |
| At a | 0.1890 | 0.0599 | 0.9037 | 0.0246 | 0.0260 | 0.0313 | 0.0273 | 2.16 |
| At a | 0.6240 | 0.6141 | 0.7006 | 0.0303 | 0.0475 | 0.0508 | 0.0428 | 3.38 |
| At a | 0.7612 | 0.5119 | 0.0954 | 0.0240 | 0.0259 | 0.0289 | 0.0263 | 2.07 |
| At a | 0.5583 | 0.9214 | 0.4946 | 0.0328 | 0.0391 | 0.0401 | 0.0373 | 2.95 |
| At a | 0.8186 | 0.2135 | 0.2989 | 0.0291 | 0.0494 | 0.0566 | 0.0450 | 3.56 |
| At a | 0.1212 | 0.3567 | 0.7010 | 0.0307 | 0.0480 | 0.0483 | 0.0423 | 3.34 |
| At a | 0.2614 | 0.7605 | 0.0956 | 0.0240 | 0.0259 | 0.0289 | 0.0262 | 2.07 |
| At a | 0.5527 | 0.4194 | 0.5058 | 0.0326 | 0.0384 | 0.0399 | 0.0370 | 2.92 |
| At a | 0.3292 | 0.4602 | 0.3005 | 0.0265 | 0.0312 | 0.0552 | 0.0376 | 2.97 |
| At a | 0.1873 | 0.5592 | 0.9025 | 0.0247 | 0.0264 | 0.0304 | 0.0271 | 2.14 |
| At a | 0.6869 | 0.3095 | 0.9033 | 0.0246 | 0.0262 | 0.0309 | 0.0272 | 2.15 |
| At a | 0.1341 | 0.8610 | 0.6996 | 0.0264 | 0.0320 | 0.0503 | 0.0362 | 2.86 |
| At a | 0.2610 | 0.2616 | 0.0968 | 0.0246 | 0.0262 | 0.0310 | 0.0273 | 2.15 |
| At a | 0.0588 | 0.1511 | 0.4948 | 0.0332 | 0.0379 | 0.0409 | 0.0373 | 2.95 |
| At a | 0.3166 | 0.9554 | 0.2993 | 0.0295 | 0.0492 | 0.0561 | 0.0449 | 3.55 |
| At a | 0.6330 | 0.1115 | 0.6988 | 0.0267 | 0.0315 | 0.0497 | 0.0360 | 2.84 |
| At a | 0.7623 | 0.0113 | 0.0969 | 0.0246 | 0.0262 | 0.0308 | 0.0272 | 2.15 |

| T (K) | Mean U of Mg | Mean U of Al | Mean U of At |
| --- | --- | --- | --- |
| 0 | 0.0057 | 0.0036 | 0.0022 |
| 100 | 0.0126 | 0.0114 | 0.0116 |
| 200 | 0.0230 | 0.0211 | 0.0229 |
| 300 | 0.0338 | 0.0310 | 0.0343 |
| 400 | 0.0448 | 0.0411 | 0.0458 |
| 600 | 0.0669 | 0.0613 | 0.0686 |
| 900 | 0.1001 | 0.0918 | 0.1029 |

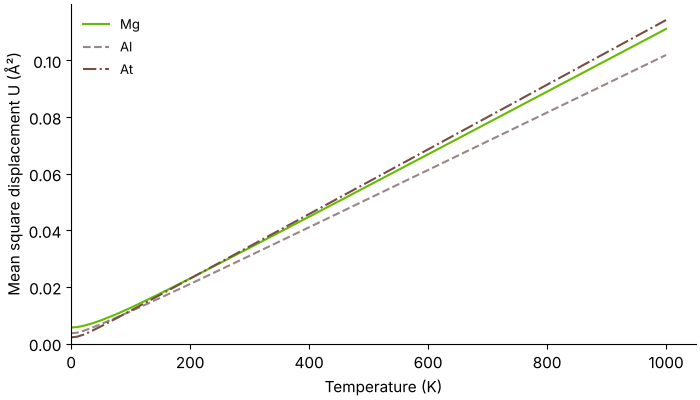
The harmonic mean square displacement along one direction in S4, averaged over directions and over each element's atoms. What remains at 0 K is zero-point motion.

#### The strongest X-ray line, worked through

For 0 0 5, d = 3.6562 Å, so 2θ = 24.32° and sin θ/λ = 0.1368 per Å. Each element's sum is over its atoms in the calculated cell of 28, and holds their phases and thermal factors.

| Element | f (electrons) | Sum, real part | Imaginary part |
| --- | --- | --- | --- |
| Mg | 9.73 | 3.758 | −0.034 |
| Al | 10.34 | 1.614 | 0.008 |
| At | 77.09 | −18.844 | 0.102 |

Adding f times each sum gives |F| = 1399.4 electrons. The line's strength is |F|² times the number of equivalent reflections, 2, times the Lorentz and polarisation factor (1 + cos²2θ)/(sin²θ·cos θ) = 42.2.

#### Lines

From 2θ = 3.1° to 70°, 104 distinct reflections reach 1% of the strongest for X-rays. Reflections that overlap are listed apart.

| h k l | d (Å) | 2θ (°) | Equivalents | X-ray F (electrons) | X-ray strength (strongest = 100) |
| --- | --- | --- | --- | --- | --- |
| 0 0 2 | 9.1405 | 9.67 | 2 | 65.9 | 1.5 |
| 0 0 3 | 6.0937 | 14.52 | 2 | 118.9 | 2.1 |
| 1 2 1 | 3.8098 | 23.33 | 2 | 329.3 | 6.0 |
| 1 −2 0 | 3.8055 | 23.36 | 2 | 331.0 | 6.1 |
| 2 0 1 | 3.7380 | 23.78 | 2 | 325.0 | 5.7 |
| 1 2 0 | 3.7334 | 23.81 | 2 | 278.4 | 4.1 |
| −1 2 1 | 3.7300 | 23.84 | 2 | 279.9 | 4.2 |
| 1 2 2 | 3.7260 | 23.86 | 2 | 584.7 | 18.2 |
| 1 −2 1 | 3.7213 | 23.89 | 2 | 591.2 | 18.5 |
| 2 0 0 | 3.6698 | 24.23 | 2 | 593.8 | 18.2 |
| 0 0 5 | 3.6562 | 24.32 | 2 | 1399.4 | 100.0 |
| 2 0 2 | 3.6546 | 24.34 | 2 | 285.5 | 4.2 |
| 1 2 −1 | 3.5228 | 25.26 | 2 | 307.5 | 4.5 |
| −1 2 2 | 3.5205 | 25.28 | 2 | 309.3 | 4.5 |
| 1 2 3 | 3.5104 | 25.35 | 2 | 1175.6 | 64.7 |
| 1 −2 2 | 3.5060 | 25.38 | 2 | 1171.5 | 64.1 |
| 2 0 −1 | 3.4728 | 25.63 | 2 | 1173.7 | 63.0 |
| 2 0 3 | 3.4471 | 25.83 | 2 | 318.0 | 4.6 |
| 1 2 −2 | 3.2377 | 27.53 | 2 | 1179.5 | 54.7 |
| −1 2 3 | 3.2363 | 27.54 | 2 | 1175.4 | 54.3 |
| 1 2 4 | 3.2232 | 27.65 | 2 | 284.1 | 3.1 |
| 1 −2 3 | 3.2194 | 27.69 | 2 | 287.0 | 3.2 |
| 2 0 −2 | 3.2014 | 27.85 | 2 | 300.9 | 3.5 |
| 2 0 4 | 3.1713 | 28.12 | 2 | 1181.9 | 52.5 |
| 1 2 −3 | 2.9336 | 30.45 | 2 | 645.2 | 13.2 |
| −1 2 4 | 2.9329 | 30.45 | 2 | 652.8 | 13.5 |
| 1 2 5 | 2.9193 | 30.60 | 2 | 205.0 | 1.3 |
| 1 −2 4 | 2.9161 | 30.63 | 2 | 205.4 | 1.3 |
| 2 0 −3 | 2.9086 | 30.71 | 2 | 201.3 | 1.3 |
| 2 0 5 | 2.8785 | 31.04 | 2 | 638.1 | 12.4 |
| 1 2 −4 | 2.6445 | 33.87 | 2 | 217.4 | 1.2 |
| −1 2 5 | 2.6442 | 33.87 | 2 | 221.3 | 1.2 |
| 1 2 6 | 2.6314 | 34.04 | 2 | 258.7 | 1.7 |
| 1 −2 5 | 2.6289 | 34.08 | 2 | 259.7 | 1.7 |
| 2 0 −4 | 2.6277 | 34.09 | 2 | 243.0 | 1.5 |
| 1 2 −5 | 2.3853 | 37.68 | 2 | 239.4 | 1.1 |
| −1 2 6 | 2.3852 | 37.68 | 2 | 236.8 | 1.1 |
| 2 0 −5 | 2.3740 | 37.87 | 2 | 531.8 | 5.6 |
| 1 2 7 | 2.3737 | 37.87 | 2 | 526.9 | 5.5 |
| 1 −2 6 | 2.3717 | 37.91 | 2 | 532.3 | 5.6 |
| 0 4 1 | 2.2123 | 40.75 | 2 | 1261.7 | 26.7 |
| 3 2 2 | 2.1725 | 41.53 | 2 | 1255.1 | 25.3 |
| 3 −2 1 | 2.1701 | 41.58 | 2 | 1257.0 | 25.3 |
| −1 2 7 | 2.1592 | 41.80 | 2 | 344.8 | 1.9 |
| 1 2 −6 | 2.1591 | 41.80 | 2 | 340.2 | 1.8 |
| 2 0 −6 | 2.1516 | 41.96 | 2 | 1038.9 | 17.0 |
| 1 2 8 | 2.1491 | 42.01 | 2 | 1047.9 | 17.2 |
| 1 −2 7 | 2.1475 | 42.04 | 2 | 1043.7 | 17.0 |
| 2 0 8 | 2.1302 | 42.40 | 2 | 347.7 | 1.9 |
| −1 2 8 | 1.9641 | 46.18 | 2 | 887.8 | 10.0 |
| 1 2 −7 | 1.9640 | 46.19 | 2 | 889.9 | 10.0 |
| 2 0 9 | 1.9405 | 46.78 | 2 | 883.6 | 9.6 |
| 2 4 1 | 1.8956 | 47.95 | 2 | 463.5 | 2.5 |
| −2 4 1 | 1.8937 | 48.00 | 2 | 453.4 | 2.4 |
| 0 4 6 | 1.8932 | 48.02 | 2 | 1047.9 | 12.7 |
| 0 4 −4 | 1.8923 | 48.04 | 2 | 1045.6 | 12.7 |
| 3 2 −3 | 1.8751 | 48.51 | 2 | 1041.0 | 12.3 |
| −3 2 4 | 1.8740 | 48.54 | 2 | 1044.2 | 12.3 |
| 2 4 0 | 1.8667 | 48.74 | 2 | 879.9 | 8.7 |
| −2 4 2 | 1.8650 | 48.79 | 2 | 889.4 | 8.8 |
| 3 2 7 | 1.8603 | 48.92 | 2 | 1043.7 | 12.1 |
| 3 −2 6 | 1.8584 | 48.97 | 2 | 1044.6 | 12.1 |
| 4 0 3 | 1.8573 | 49.01 | 2 | 444.4 | 2.2 |
| 0 0 10 | 1.8281 | 49.84 | 2 | 1042.6 | 11.6 |
| 4 0 4 | 1.8273 | 49.87 | 2 | 875.2 | 8.1 |
| 2 4 5 | 1.8156 | 50.21 | 2 | 892.6 | 8.3 |
| 2 −4 3 | 1.8133 | 50.28 | 2 | 900.9 | 8.5 |
| −1 2 9 | 1.7963 | 50.79 | 2 | 469.0 | 2.2 |
| 1 2 −8 | 1.7961 | 50.79 | 2 | 463.6 | 2.2 |
| 4 0 −1 | 1.7922 | 50.91 | 2 | 880.9 | 7.9 |
| 2 0 10 | 1.7768 | 51.38 | 2 | 466.2 | 2.2 |
| 2 4 6 | 1.7552 | 52.06 | 2 | 506.8 | 2.5 |
| 2 −4 4 | 1.7530 | 52.13 | 2 | 495.2 | 2.4 |
| 4 0 −2 | 1.7364 | 52.67 | 2 | 507.6 | 2.4 |
| 2 4 −4 | 1.6188 | 56.83 | 2 | 429.2 | 1.5 |
| −2 4 6 | 1.6181 | 56.85 | 2 | 420.2 | 1.4 |
| 4 0 8 | 1.5857 | 58.13 | 2 | 417.2 | 1.3 |
| 2 4 −5 | 1.5427 | 59.91 | 2 | 809.2 | 4.6 |
| −2 4 7 | 1.5422 | 59.93 | 2 | 818.3 | 4.7 |
| 4 0 9 | 1.5123 | 61.24 | 2 | 817.5 | 4.5 |
| 2 4 10 | 1.4596 | 63.71 | 2 | 697.1 | 3.0 |
| 2 −4 8 | 1.4580 | 63.78 | 2 | 701.9 | 3.0 |
| 4 0 −6 | 1.4543 | 63.97 | 2 | 701.8 | 3.0 |
| 1 6 4 | 1.4292 | 65.23 | 2 | 707.1 | 2.9 |
| 1 −6 1 | 1.4283 | 65.28 | 2 | 700.0 | 2.8 |
| 2 0 −11 | 1.4160 | 65.91 | 2 | 680.9 | 2.6 |
| 1 2 13 | 1.4121 | 66.12 | 2 | 679.5 | 2.6 |
| 1 −2 12 | 1.4115 | 66.15 | 2 | 676.3 | 2.6 |
| 4 4 5 | 1.4098 | 66.24 | 2 | 699.5 | 2.8 |
| 0 4 11 | 1.4096 | 66.25 | 2 | 826.5 | 3.8 |
| 0 4 −9 | 1.4089 | 66.29 | 2 | 824.6 | 3.8 |
| 1 6 −1 | 1.4086 | 66.30 | 2 | 714.1 | 2.9 |
| −1 6 4 | 1.4083 | 66.32 | 2 | 707.1 | 2.8 |
| 4 −4 3 | 1.4079 | 66.34 | 2 | 697.3 | 2.7 |
| 3 2 −8 | 1.4050 | 66.49 | 2 | 821.8 | 3.8 |
| −3 2 9 | 1.4047 | 66.51 | 2 | 824.3 | 3.8 |
| 5 2 1 | 1.4024 | 66.63 | 2 | 698.9 | 2.7 |
| 5 −2 0 | 1.4014 | 66.69 | 2 | 703.8 | 2.7 |
| 4 4 0 | 1.3933 | 67.13 | 2 | 704.6 | 2.7 |
| 3 2 12 | 1.3926 | 67.16 | 2 | 823.9 | 3.7 |
| −4 4 2 | 1.3918 | 67.21 | 2 | 701.8 | 2.7 |
| 3 −2 11 | 1.3916 | 67.22 | 2 | 824.4 | 3.7 |
| 5 2 6 | 1.3772 | 68.02 | 2 | 714.4 | 2.7 |
| 5 −2 5 | 1.3761 | 68.08 | 2 | 718.4 | 2.7 |

### Limits

As a test, six supercells were drawn from the harmonic phonons' own distribution of displacements, with zero-point motion. This is the rms force that the harmonic constants miss in them, as a share of the whole, at the first of 100, 300 and 600 K where it passes 40%. A large share need not shift an element's mean frequency much.

| T (K) | All atoms of S4 | Mg | Al | At |
| --- | --- | --- | --- | --- |
| 300 | 35% | 47% | 28% | 35% |
| 600 | 52% | 64% | 41% | 52% |

Texture, absorption, anomalous scattering and diffuse scattering are left out. In S4 52% of the rms force at 600 K isn't harmonic, so its values at that temperature and above are rough. For Mg in S4 47% of the rms force isn't harmonic at 300 K, so that element's motion is rough from there. No separate long-range electric term is added to the phonons, so the splitting of longitudinal from transverse optical modes is missing at Γ and rough near it. No neutron scattering length is tabulated for At in pymatgen, so there is no neutron pattern.

## Local structure and the atoms' vibrations of polymorph S4

The potential here is PET-MAD (pet-mad-s v1.6.0), an open one that learned r²SCAN and covers these elements. It has no spin–orbit coupling, and no bar covers that. At is given a mass of 209.99, and the heat and damage of radioactive decay are left out.

Total scattering and X-ray absorption fine structure see distances between atoms, blurred by vibration. Neighbours tend to move together, so the blur is less than their separate motions would give. For two atoms joined by the unit vector d, the mean square relative displacement is σ² = d·U₁·d + d·U₂·d − 2⟨(d·u₁)(d·u₂)⟩, where U is an atom's own mean square displacement and the last term is summed over all the phonons with their phases.

### Polymorph S4

The phonons are PET-MAD's, from a supercell of 168 atoms and a mesh of 12×10×4 wave vectors. Distances are those of its static structure, with no thermal expansion.

#### Near contacts

Each row is a set of contacts that symmetry makes equal, in the first shell of its two elements. Two elements are listed if their shortest distance is within 1.25 times the larger of their nearest-neighbour distances. A shell ends at the widest gap in their distances that begins within 1.35 times the shortest. σ² is in Å². The last column is the share of the two atoms' separate motion at 300 K that their moving together removes.

| Pair | Length (Å) | In the primitive cell | σ² at 20 K | σ² at 100 K | σ² at 200 K | σ² at 300 K | σ² at 450 K | σ² at 600 K | Correlation |
| --- | --- | --- | --- | --- | --- | --- | --- | --- | --- |
| Mg–At | 3.046 | 1 | 0.0056 | 0.0085 | 0.0145 | 0.0210 | 0.0309 | 0.0410 | 63% |
| Mg–At | 3.054 | 1 | 0.0057 | 0.0088 | 0.0150 | 0.0218 | 0.0322 | 0.0426 | 62% |
| Mg–At | 3.056 | 1 | 0.0058 | 0.0090 | 0.0154 | 0.0224 | 0.0330 | 0.0438 | 61% |
| Mg–At | 3.057 | 1 | 0.0057 | 0.0088 | 0.0151 | 0.0219 | 0.0323 | 0.0429 | 61% |
| Mg–At | 3.062 | 1 | 0.0059 | 0.0092 | 0.0158 | 0.0229 | 0.0338 | 0.0449 | 61% |
| Mg–At | 3.062 | 1 | 0.0060 | 0.0094 | 0.0162 | 0.0235 | 0.0348 | 0.0461 | 61% |
| Mg–At | 3.064 | 1 | 0.0060 | 0.0093 | 0.0161 | 0.0234 | 0.0347 | 0.0460 | 61% |
| Mg–At | 3.064 | 1 | 0.0059 | 0.0092 | 0.0158 | 0.0229 | 0.0338 | 0.0449 | 60% |
| Mg–At | 3.066 | 1 | 0.0061 | 0.0095 | 0.0164 | 0.0239 | 0.0354 | 0.0469 | 62% |
| Mg–At | 3.068 | 1 | 0.0060 | 0.0094 | 0.0162 | 0.0236 | 0.0349 | 0.0462 | 61% |
| Mg–At | 3.071 | 1 | 0.0060 | 0.0094 | 0.0162 | 0.0236 | 0.0349 | 0.0463 | 61% |
| Mg–At | 3.071 | 1 | 0.0061 | 0.0096 | 0.0167 | 0.0243 | 0.0360 | 0.0478 | 61% |
| Mg–At | 3.074 | 1 | 0.0062 | 0.0098 | 0.0171 | 0.0249 | 0.0369 | 0.0490 | 60% |
| Mg–At | 3.074 | 1 | 0.0062 | 0.0098 | 0.0171 | 0.0249 | 0.0368 | 0.0489 | 60% |
| Mg–At | 3.075 | 1 | 0.0061 | 0.0096 | 0.0167 | 0.0243 | 0.0359 | 0.0477 | 60% |
| Mg–At | 3.075 | 1 | 0.0061 | 0.0097 | 0.0168 | 0.0244 | 0.0361 | 0.0479 | 60% |
| Mg–At | 3.078 | 1 | 0.0062 | 0.0099 | 0.0172 | 0.0250 | 0.0370 | 0.0491 | 60% |
| Mg–At | 3.079 | 1 | 0.0061 | 0.0098 | 0.0171 | 0.0249 | 0.0368 | 0.0488 | 60% |
| Mg–At | 3.079 | 1 | 0.0062 | 0.0099 | 0.0173 | 0.0252 | 0.0373 | 0.0495 | 60% |
| Mg–At | 3.080 | 1 | 0.0062 | 0.0098 | 0.0171 | 0.0249 | 0.0369 | 0.0490 | 60% |
| Mg–At | 3.080 | 1 | 0.0062 | 0.0099 | 0.0172 | 0.0251 | 0.0371 | 0.0492 | 60% |
| Mg–At | 3.081 | 1 | 0.0061 | 0.0097 | 0.0169 | 0.0246 | 0.0364 | 0.0483 | 60% |
| Mg–At | 3.082 | 1 | 0.0062 | 0.0100 | 0.0175 | 0.0255 | 0.0378 | 0.0502 | 59% |
| Mg–At | 3.090 | 1 | 0.0064 | 0.0103 | 0.0181 | 0.0264 | 0.0392 | 0.0520 | 58% |
| Al–At | 2.568 | 1 | 0.0021 | 0.0022 | 0.0027 | 0.0035 | 0.0048 | 0.0061 | 95% |
| Al–At | 2.570 | 1 | 0.0021 | 0.0022 | 0.0027 | 0.0035 | 0.0047 | 0.0061 | 95% |
| Al–At | 2.570 | 1 | 0.0021 | 0.0022 | 0.0027 | 0.0035 | 0.0048 | 0.0062 | 95% |
| Al–At | 2.570 | 1 | 0.0021 | 0.0022 | 0.0027 | 0.0034 | 0.0047 | 0.0061 | 95% |
| Al–At | 2.602 | 1 | 0.0023 | 0.0024 | 0.0030 | 0.0039 | 0.0055 | 0.0071 | 93% |
| Al–At | 2.603 | 1 | 0.0023 | 0.0024 | 0.0031 | 0.0040 | 0.0056 | 0.0072 | 93% |
| Al–At | 2.604 | 1 | 0.0023 | 0.0024 | 0.0031 | 0.0040 | 0.0055 | 0.0072 | 94% |
| Al–At | 2.605 | 1 | 0.0022 | 0.0024 | 0.0030 | 0.0039 | 0.0054 | 0.0070 | 94% |
| Al–At | 2.772 | 1 | 0.0032 | 0.0038 | 0.0055 | 0.0076 | 0.0109 | 0.0143 | 88% |
| Al–At | 2.773 | 1 | 0.0032 | 0.0038 | 0.0054 | 0.0075 | 0.0108 | 0.0142 | 86% |
| Al–At | 2.774 | 1 | 0.0032 | 0.0038 | 0.0055 | 0.0076 | 0.0109 | 0.0144 | 88% |
| Al–At | 2.777 | 1 | 0.0032 | 0.0038 | 0.0056 | 0.0077 | 0.0111 | 0.0146 | 88% |
| Al–At | 2.777 | 1 | 0.0033 | 0.0038 | 0.0055 | 0.0077 | 0.0110 | 0.0145 | 86% |
| Al–At | 2.778 | 1 | 0.0033 | 0.0038 | 0.0055 | 0.0076 | 0.0110 | 0.0144 | 86% |
| Al–At | 2.779 | 1 | 0.0032 | 0.0038 | 0.0056 | 0.0077 | 0.0111 | 0.0146 | 88% |
| Al–At | 2.780 | 1 | 0.0033 | 0.0038 | 0.0056 | 0.0077 | 0.0111 | 0.0146 | 86% |

Where a shell is narrow, a measurement sees its thermal σ² and the static variance of its lengths added together. By kind, and split at any gap of over 0.2 Å, these are:

| Pair | Contacts in the primitive cell | Mean length (Å) | Static variance (Å²) | Thermal σ² at 20 K (Å²) | At 300 K | Range of lengths (Å) | Range of σ² at 300 K |
| --- | --- | --- | --- | --- | --- | --- | --- |
| Mg–At | 24 | 3.070 | 0.0001 | 0.0060 | 0.0240 | 3.046 to 3.090 | 0.0210 to 0.0264 |
| Al–At | 16 | 2.681 | 0.0091 | 0.0027 | 0.0057 | 2.568 to 2.780 | 0.0034 to 0.0077 |

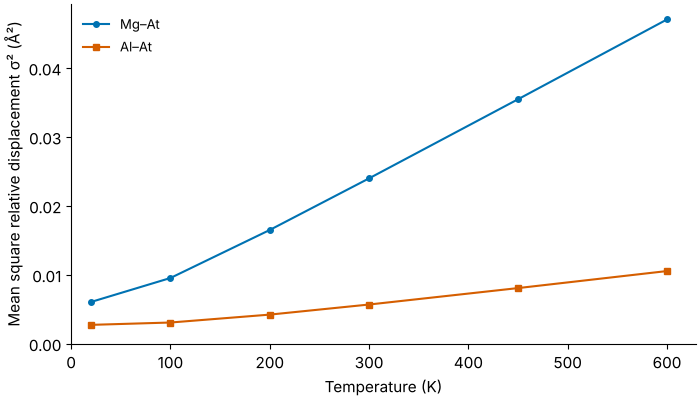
The mean σ² of each kind of near contact in S4. A stiff bond has a small value that rises slowly.

#### Pair distribution

Every pair within 13.5 Å adds a Gaussian of variance σ² at its distance. With ρᵢⱼ(r) the pairs of two elements per Å and per atom, each counted from both of its atoms, ρ the atoms per Å³ and w an element's weight, G(r) = Σ wᵢ·wⱼ·ρᵢⱼ(r)/(⟨w⟩²·r) − 4πr·ρ. Here ρ = 1/42.419. For X-rays w is taken as the atomic number. At 300 K, in 1/Å²:

| r (Å) | X-rays |
| --- | --- |
| 1.20 | −0.36 |
| 1.30 | −0.39 |
| 1.40 | −0.41 |
| 1.50 | −0.44 |
| 1.60 | −0.47 |
| 1.70 | −0.50 |
| 1.80 | −0.53 |
| 1.90 | −0.56 |
| 2.00 | −0.59 |
| 2.10 | −0.62 |
| 2.20 | −0.65 |
| 2.30 | −0.68 |
| 2.40 | −0.71 |
| 2.50 | −0.59 |
| 2.60 | −0.37 |
| 2.70 | −0.53 |
| 2.80 | −0.50 |
| 2.90 | −0.56 |
| 3.00 | −0.55 |
| 3.10 | −0.57 |
| 3.20 | −0.71 |
| 3.30 | −0.87 |
| 3.40 | −0.97 |
| 3.50 | −1.02 |
| 3.60 | −1.04 |
| 3.70 | −1.03 |
| 3.80 | −0.92 |
| 3.90 | −0.58 |
| 4.00 | 0.21 |
| 4.10 | 1.66 |
| 4.20 | 3.56 |
| 4.30 | 5.00 |
| 4.40 | 5.08 |
| 4.50 | 3.80 |
| 4.60 | 2.02 |
| 4.70 | 0.55 |
| 4.80 | −0.36 |
| 4.90 | −0.83 |
| 5.00 | −1.04 |
| 5.10 | −1.13 |
| 5.20 | −1.17 |
| 5.30 | −1.22 |
| 5.40 | −1.28 |
| 5.50 | −1.36 |
| 5.60 | −1.39 |
| 5.70 | −1.32 |
| 5.80 | −1.11 |
| 5.90 | −0.73 |
| 6.00 | −0.26 |
| 6.10 | 0.11 |
| 6.20 | 0.19 |
| 6.30 | −0.04 |
| 6.40 | −0.43 |
| 6.50 | −0.80 |
| 6.60 | −1.06 |
| 6.70 | −1.20 |
| 6.80 | −1.23 |
| 6.90 | −1.19 |
| 7.00 | −1.02 |
| 7.10 | −0.60 |
| 7.20 | 0.22 |
| 7.30 | 1.43 |
| 7.40 | 2.72 |
| 7.50 | 3.57 |
| 7.60 | 3.57 |
| 7.70 | 2.73 |
| 7.80 | 1.47 |
| 7.90 | 0.25 |
| 8.00 | −0.62 |

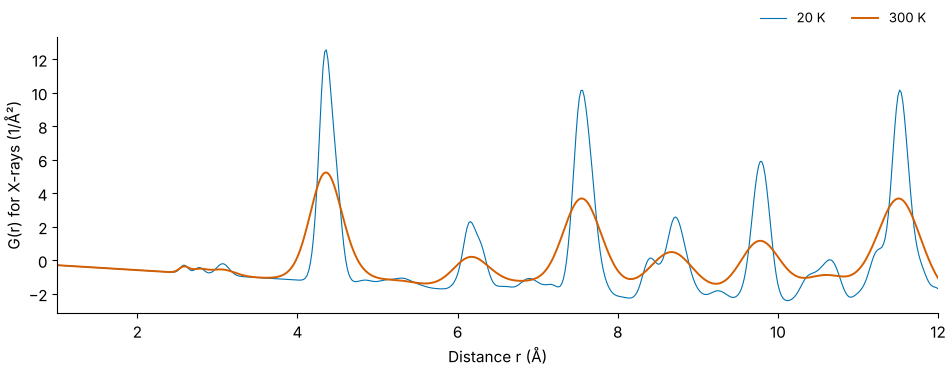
The reduced pair distribution function of S4 at 20 and 300 K, weighted for X-rays. The peaks' widths come from harmonic vibration alone, with no instrument's blur.

#### Kinetic energies and isotopes

An atom's kinetic energy K is half of its share of every mode's energy, and its mean force constant is its mass times its mean square angular frequency. K exceeds the classical 3kT/2 by an amount that, when hot, goes as the force constant over the mass, so among one element's sites the stiffest draws the heavy isotopes most. Modes too soft to count elsewhere are given their classical energy here. For a nominal isotope one unit heavier than the element's mean mass m, whether or not it has one, ln β = (K/kT − 3/2)/(m + 1), to first order in the mass. For the first site below at 300 K that is (40.417/25.852 − 1.5)/(24.30 + 1) = 2.51×10⁻³. Between two phases at equilibrium the difference of their 1000 ln β is the vibrational part of the fractionation, per thousand. In the heaviest elements the nucleus's size matters more.

| Element | Atoms | Nearest neighbour (Å) | K at 20 K (meV) | K at 300 K | K at 600 K | Force constant (N/m) | 1000 ln β at 300 K | At 600 K |
| --- | --- | --- | --- | --- | --- | --- | --- | --- |
| Mg | 1 | 3.046 | 13.475 | 40.417 | 78.382 | 32 | 2.51 | 0.63 |
| Mg | 1 | 3.064 | 13.331 | 40.380 | 78.363 | 31 | 2.45 | 0.62 |
| Mg | 1 | 3.054 | 13.414 | 40.401 | 78.374 | 32 | 2.48 | 0.62 |
| Mg | 1 | 3.062 | 13.379 | 40.392 | 78.369 | 31 | 2.47 | 0.62 |
| Al | 1 | 2.570 | 24.975 | 44.512 | 80.504 | 127 | 7.93 | 2.04 |
| Al | 1 | 2.570 | 24.777 | 44.431 | 80.462 | 125 | 7.81 | 2.01 |
| Al | 1 | 2.570 | 24.851 | 44.460 | 80.477 | 126 | 7.86 | 2.02 |
| Al | 1 | 2.568 | 24.937 | 44.509 | 80.503 | 127 | 7.92 | 2.04 |
| At | 1 | 2.570 | 5.196 | 39.142 | 77.741 | 62 | 0.07 | 0.02 |
| At | 1 | 2.773 | 5.338 | 39.097 | 77.717 | 54 | 0.06 | 0.01 |
| At | 1 | 3.046 | 4.932 | 38.989 | 77.662 | 35 | 0.04 | 0.01 |
| At | 1 | 3.054 | 4.925 | 38.989 | 77.662 | 35 | 0.04 | 0.01 |
| At | 1 | 2.604 | 4.830 | 39.085 | 77.712 | 52 | 0.06 | 0.01 |
| At | 1 | 3.064 | 4.978 | 38.993 | 77.664 | 36 | 0.04 | 0.01 |
| At | 1 | 2.570 | 5.185 | 39.137 | 77.739 | 61 | 0.07 | 0.02 |
| At | 1 | 2.603 | 4.802 | 39.082 | 77.711 | 52 | 0.06 | 0.01 |
| At | 1 | 2.605 | 4.852 | 39.092 | 77.716 | 53 | 0.06 | 0.01 |
| At | 1 | 3.057 | 4.976 | 38.993 | 77.664 | 36 | 0.04 | 0.01 |
| At | 1 | 2.570 | 5.188 | 39.142 | 77.742 | 62 | 0.07 | 0.02 |
| At | 1 | 2.772 | 5.339 | 39.097 | 77.717 | 54 | 0.06 | 0.01 |
| At | 1 | 3.062 | 4.889 | 38.984 | 77.659 | 34 | 0.04 | 0.01 |
| At | 1 | 3.062 | 4.899 | 38.985 | 77.660 | 35 | 0.04 | 0.01 |
| At | 1 | 2.774 | 5.361 | 39.100 | 77.718 | 54 | 0.06 | 0.01 |
| At | 1 | 3.064 | 4.883 | 38.983 | 77.659 | 34 | 0.04 | 0.01 |
| At | 1 | 2.568 | 5.198 | 39.140 | 77.740 | 62 | 0.07 | 0.02 |
| At | 1 | 2.602 | 4.811 | 39.085 | 77.712 | 52 | 0.06 | 0.01 |
| At | 1 | 2.778 | 5.353 | 39.098 | 77.717 | 54 | 0.06 | 0.01 |
| At | 1 | 3.056 | 4.883 | 38.983 | 77.659 | 34 | 0.04 | 0.01 |

### Limits

As a test, six supercells were drawn from the harmonic phonons' own distribution of displacements, with zero-point motion. This is the rms force that the harmonic constants miss in them, as a share of the whole, at the first of 100, 300 and 600 K where it passes 40%. A large share need not shift an element's mean frequency much.

| T (K) | All atoms of S4 | Mg | Al | At |
| --- | --- | --- | --- | --- |
| 300 | 35% | 47% | 28% | 35% |
| 600 | 52% | 64% | 41% | 52% |

The motion is harmonic, so the peaks are symmetric. These values have no error bar of their own. In S4 52% of the rms force at 600 K isn't harmonic, so its values at that temperature and above are rough. For Mg in S4 47% of the rms force isn't harmonic at 300 K, so that element's motion is rough from there. No separate long-range electric term is added to the phonons, so the splitting of longitudinal from transverse optical modes is missing at Γ and rough near it. No neutron scattering length is tabulated for At in pymatgen, so no G(r) is given for neutrons.

## Optical properties of MgAlAt5 in polymorph S4

It is one ordered structure, in space group P1.

#### Set-up

The cell has 28 atoms, and these vectors in Å, which fix the axes x, y and z and all fractional coordinates: a₁ = (7.3933, 0.0094, 0.0178); a₂ = (0.0046, 8.7078, 0.0035); a₃ = (-3.6203, -2.1821, 17.9287). The ground state is that of r²SCAN+rVV10 in VASP, at 600 eV on a 3×2×1 mesh, with 360 valence electrons.

```
       N       E                     dE             d eps       ncg     rms          rms(c)
DAV:   1    -0.124628809295E+04   -0.12463E+04   -0.64264E+00  2320   0.125E+01    0.283E+00
DAV:   2    -0.124620090382E+04    0.87189E-01   -0.73548E-01  2920   0.482E+00    0.204E+00
DAV:   3    -0.124619688064E+04    0.40232E-02   -0.33386E-01  2832   0.206E+00    0.740E-01
DAV:   4    -0.124619390480E+04    0.29758E-02   -0.65778E-02  2720   0.145E+00    0.739E-01
DAV:   5    -0.124619506658E+04   -0.11618E-02   -0.10304E-02  2656   0.665E-01    0.520E-01
DAV:   6    -0.124619497747E+04    0.89115E-04   -0.33076E-03  2712   0.373E-01    0.347E-01
DAV:   7    -0.124619502478E+04   -0.47317E-04   -0.10540E-03  2920   0.332E-01    0.347E-01
DAV:   8    -0.124619487860E+04    0.14618E-03   -0.48268E-04  2680   0.233E-01    0.156E-01
DAV:   9    -0.124619488550E+04   -0.68992E-05   -0.72267E-05  2096   0.568E-02
   1 F= -.12461949E+04 E0= -.12461949E+04  d E =-.349341E-24
```

Its density was then held while many empty bands were found on other meshes. ε₂ is the sum of the squared dipoles of all the vertical transitions at each energy, broadened by Gaussians of 0.1 eV, since tetrahedra need too much memory in so large a cell. This treats electrons and holes as independent, so it has no excitons, no local fields and no transitions that need a phonon. These are the optical run's main settings.

```
ENCUT = 600
NBANDS = 500
ISMEAR = 0
SIGMA = 0.1
METAGGA = R2SCAN
LUSE_VDW = True
BPARAM = 11.95
CPARAM = 0.0093
ICHARG = 11
LOPTICS = True
OMEGAMAX = 120
NEDOS = 12001
CSHIFT = 1e-06
```

#### Convergence

Both meshes are moved off Γ by half a step, along each axis that has more than one point. A point that lies right on a light band's edge gives that edge too much weight, and here the edge is at Γ.

On the 3×3×1 mesh VASP's real part begins with the static tensor:

```
  frequency dependent      REAL DIELECTRIC FUNCTION (independent particle, no local field effects) density-density
     E(ev)        X           Y           Z
    0.000000    5.012447    4.990187    5.146995
```

On the 4×4×2 mesh VASP's real part begins with the static tensor:

```
  frequency dependent      REAL DIELECTRIC FUNCTION (independent particle, no local field effects) density-density
     E(ev)        X           Y           Z
    0.000000    5.053538    5.022031    5.099847
```

| Mesh | Distinct points | Bands | Complete to (eV) | Least direct gap (eV) | ε₁(0) along x | Along y | Along z | Mean |
| --- | --- | --- | --- | --- | --- | --- | --- | --- |
| 3×3×1 | 5 | 512 | 23 | 2.371 | 5.012 | 4.989 | 5.146 | 5.049 |
| 4×4×2 | 16 | 512 | 22.88 | 2.202 | 5.053 | 5.021 | 5.099 | 5.058 |

A run is complete up to its top band's lowest level, measured from the valence top. VASP rounds the number of bands up to suit its processors, so two meshes can have unlike numbers. The finer mesh is the one used from here on. As a check, the static limit was also summed directly from the dipoles at the mesh's points, as ε = 1 + (8π e²/V) Σ w r²/ΔE, where r² is the squared dipole as a mean over x, y and z, with e² = 14.400 eV Å, V = 1154.85 Å³ and w each point's weight with its spins. That gives 5.058, against 5.058 from VASP. Up to 20 eV, where both runs are complete, this sum is 4.986 on the coarser mesh and 4.994 on the finer. The table shows how this sum and the oscillator strengths build up with the transitions' energy.

| Up to (eV) | ε₁(0) so far | Electrons' worth of strength |
| --- | --- | --- |
| 3 | 1.043 | 0.27 |
| 4 | 1.347 | 3.43 |
| 5 | 1.955 | 14.04 |
| 6 | 2.829 | 36.05 |
| 7 | 3.484 | 59.11 |
| 8 | 4.100 | 87.89 |
| 9 | 4.424 | 107.33 |
| 10 | 4.619 | 121.90 |
| 12 | 4.813 | 141.11 |
| 14 | 4.894 | 152.41 |
| 16 | 4.937 | 160.41 |
| 18 | 4.969 | 168.03 |
| 20 | 4.994 | 175.72 |
| 22 | 5.010 | 181.41 |
| 24 | 5.018 | 184.83 |
| 26 | 5.021 | 186.27 |
| 28 | 5.021 | 186.63 |
| 30 | 5.021 | 186.73 |
| all | 5.058 | 267.28 |

A complete set of bands would give about the cell's 360 electrons, so 93 are missing, all in transitions above 22.88 eV. One electron's strength at the energy ΔE adds (4π e² ħ²/mV)/ΔE² = 1.19 eV²/ΔE² to the static permittivity. So the permittivity here is too low, by at most 93 × 1.19/22.88² = 0.21, and by less as far as those transitions lie higher.

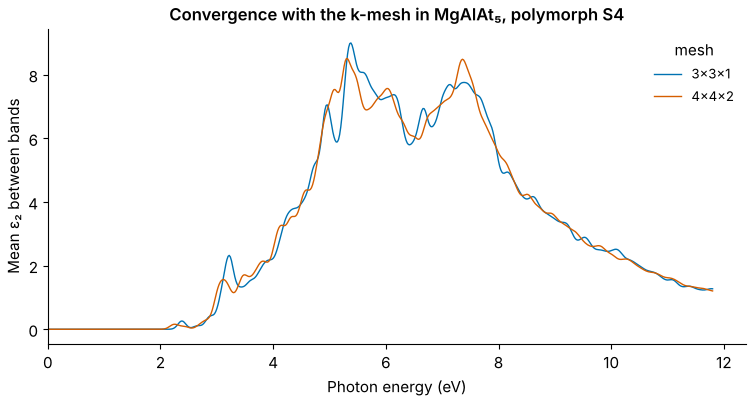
The mean ε₂ of transitions between bands on each k-mesh, as calculated, with no shift and no further smoothing.

#### The gap

The band edges were sought on the finer mesh and in a further run at the held density, at Γ and at the band edges' own points. These are VASP's levels in eV round the gap, where the edges and the least direct gap lie.

```
 k-point     2 :       0.0000    0.0000    0.0000
  band No.  band energies     occupation
    179       1.0764      2.00000
    180       1.1559      2.00000
    181       2.9743      0.00000
    182       3.4889      0.00000
```

So r²SCAN+rVV10 has the valence top at Γ and the conduction bottom at Γ, and its gap is 2.9743 − 1.1559 = 1.818 eV. The least direct gap is 1.818 eV, at Γ.

A semilocal functional tends to make gaps too narrow, so the levels were calculated again in the hybrid HSE06. A gap needs fewer k-points than a spectrum does. It was run at 500 eV on a 3×2×1 mesh, with the band edges' own points added at no weight where the mesh lacks them. r²SCAN was run first with the same settings and no rVV10, to give the starting orbitals and a gap to compare with.

```
 k-point     1 :       0.0000    0.0000    0.0000
  band No.  band energies     occupation
    179       1.0865      2.00000
    180       1.1658      2.00000
    181       3.0313      0.00000
    182       3.5224      0.00000
```

Its gap is 3.0313 − 1.1658 = 1.865 eV, and its least direct gap among these few points 1.865 eV. The hybrid then took these settings and cycles.

```
ENCUT = 500
NBANDS = 200
GGA = PE
LHFCALC = True
HFSCREEN = 0.20787
PRECFOCK = Fast
```

```
       N       E                     dE             d eps       ncg     rms          rms(c)
DAV:   1    -0.815648942353E+02   -0.81565E+02   -0.57696E+00  2376   0.104E+01    0.102E+01
DAV:   2    -0.816026995711E+02   -0.37805E-01   -0.25451E-01  2960   0.326E+00    0.980E+00
DAV:   3    -0.815989872918E+02    0.37123E-02   -0.16378E-02  2056   0.809E-01    0.857E+00
DAV:   4    -0.815962665152E+02    0.27208E-02   -0.23497E-03  1320   0.361E-01    0.665E+00
DAV:   5    -0.815950589975E+02    0.12075E-02   -0.27959E-03  1320   0.205E-01    0.504E+00
DAV:   6    -0.815945746431E+02    0.48435E-03   -0.60849E-04   992   0.201E-01    0.379E+00
DAV:   7    -0.815943657531E+02    0.20889E-03   -0.74173E-04   944   0.204E-01
   1 F= -.81594366E+02 E0= -.81594366E+02  d E =-.267549E-13
```

These are its levels at every point that was run.

```
 k-point     1 :       0.0000    0.0000    0.0000
  band No.  band energies     occupation
    179       0.7430      2.00000
    180       0.8298      2.00000
    181       2.9780      0.00000
    182       3.5584      0.00000
 k-point     2 :       0.3333    0.0000    0.0000
  band No.  band energies     occupation
    179       0.3572      2.00000
    180       0.6064      2.00000
    181       3.5967      0.00000
    182       3.6658      0.00000
 k-point     3 :       0.0000    0.5000    0.0000
  band No.  band energies     occupation
    179       0.5263      2.00000
    180       0.5301      2.00000
    181       3.9171      0.00000
    182       3.9415      0.00000
 k-point     4 :       0.3333    0.5000    0.0000
  band No.  band energies     occupation
    179       0.5061      2.00000
    180       0.5161      2.00000
    181       3.8851      0.00000
    182       3.9003      0.00000
```

The valence top lies at Γ and the conduction bottom at Γ, so the gap is 2.9780 − 0.8298 = 2.148 eV. Among these points the least direct gap is 2.148 eV, at Γ. At the same settings the hybrid thus changes the gap by +0.283 eV. Those settings, with no rVV10, a lower cutoff and fewer points, take the gap from r²SCAN+rVV10's 1.818 to 1.865 eV, which no error bar here covers. Against the gap of the spectrum's own bands, HSE06's lies 2.1482 − 1.8184 = 0.3298 eV higher. Moving all their empty levels up by that puts their least direct gap at 1.818 + 0.330 = 2.15 eV.

For an error bar both were run again on a 2×2×1 mesh. First r²SCAN, then HSE06:

```
 k-point     1 :       0.0000    0.0000    0.0000
  band No.  band energies     occupation
    179       1.0863      2.00000
    180       1.1660      2.00000
    181       3.0323      0.00000
    182       3.5234      0.00000
```

```
 k-point     1 :       0.0000    0.0000    0.0000
  band No.  band energies     occupation
    179       0.7434      2.00000
    180       0.8282      2.00000
    181       2.9820      0.00000
    182       3.5619      0.00000
```

Here the gaps are 3.0323 − 1.1660 = 1.866 eV and 2.9820 − 0.8282 = 2.154 eV, so the hybrid's change is +0.287 eV. HSE06's gaps on the two meshes differ by |2.1482 − 2.1538| = 0.0056 eV.

Heavy atoms' orbitals make up part of the band edges, so r²SCAN was also run with spinors and spin–orbit coupling, self-consistently on a 2×2×1 mesh with the band edges' own points added. Without the coupling it gave edges that are already printed above. These are the edges with it, where each level holds one electron.

```
 k-point     1 :       0.0000    0.0000    0.0000
  band No.  band energies     occupation
    357       1.3058      1.00000
    358       1.3058      1.00000
    359       1.9711      1.00000
    360       1.9711      1.00000
    361       3.1006      0.00000
    362       3.1006      0.00000
    363       3.5174      0.00000
    364       3.5174      0.00000
```

The gap goes from 3.0323 − 1.1660 = 1.866 eV to 3.1006 − 1.9711 = 1.129 eV, a change of -0.737 eV. Added to HSE06's gap, that gives 1.41 eV. The spectrum below leaves the coupling out.

#### Which transitions are allowed

A transition's oscillator strength along an axis is f = ΔE |r|² / (ħ²/2m), with r the dipole between its two states, read from VASP's file WAVEDER. It is added up over degenerate levels, for one spin. ħ²/2m is 3.810 eV Å². Here and below, physical constants are CODATA's. V1 is the highest filled band and C1 the lowest empty one. Here a transition counts as allowed if f reaches 0.05 along some axis, as forbidden if it stays under 0.001, and as weak in between. These are the lowest at the points of the further run, among those from at most the 11 highest filled bands to at most the 7 lowest empty ones, with r²SCAN+rVV10's own energies.

At (-0.125, -0.125, 0.25):

| ΔE (eV) | From | To | r² along x, y, z (Å²) | f along x | f along y | f along z | Kind |
| --- | --- | --- | --- | --- | --- | --- | --- |
| 2.202 | V1 (At p 99%) | C1 (At p 47%, Al s 23% and At s 21%) | 0.2504, 0.1647, 0.0017 | 0.1447 | 0.0952 | 0.0010 | allowed |
| 2.383 | V2 (At p 98%) | C1 (At p 47%, Al s 23% and At s 21%) | 0.0301, 0.1266, 0.0330 | 0.0188 | 0.0792 | 0.0206 | allowed |
| 2.512 | V1 (At p 99%) | C2 (At p 51%, Al s 27% and At s 11%) | 0.0024, 0.0009, 0.0025 | 0.0016 | 0.0006 | 0.0016 | weak |
| 2.561 | V1 (At p 99%) | C3 (At p 42%, Al s 24%, At d 14% and Mg s 12%) | 0.0020, 0.0044, 0.0001 | 0.0013 | 0.0029 | 0.0000 | weak |
| 2.693 | V2 (At p 98%) | C2 (At p 51%, Al s 27% and At s 11%) | 0.0016, 0.0028, 0.0026 | 0.0011 | 0.0020 | 0.0018 | weak |
| 2.742 | V2 (At p 98%) | C3 (At p 42%, Al s 24%, At d 14% and Mg s 12%) | 0.0008, 0.0003, 0.0002 | 0.0006 | 0.0002 | 0.0001 | forbidden |
| 2.764 | V3 (At p 99%) | C1 (At p 47%, Al s 23% and At s 21%) | 0.0588, 0.0110, 0.0057 | 0.0427 | 0.0080 | 0.0041 | weak |
| 2.791 | V1 (At p 99%) | C4 (At p 49%, Al s 28% and At d 11%) | 0.0001, 0.0006, 0.0015 | 0.0001 | 0.0005 | 0.0011 | weak |
| 2.800 | V4 (At p 99%) | C1 (At p 47%, Al s 23% and At s 21%) | 0.0152, 0.0020, 0.1383 | 0.0112 | 0.0015 | 0.1017 | allowed |
| 2.924 | V5 (At p 99%) | C1 (At p 47%, Al s 23% and At s 21%) | 0.0264, 0.0056, 0.1780 | 0.0203 | 0.0043 | 0.1366 | allowed |
| 2.928 | V1 (At p 99%) | C5 (At p 40%, Mg s 22%, Al s 15% and At d 14%) | 0.0005, 0.0010, 0.0006 | 0.0004 | 0.0008 | 0.0005 | forbidden |
| 2.972 | V2 (At p 98%) | C4 (At p 49%, Al s 28% and At d 11%) | 0.0001, 0.0002, 0.0028 | 0.0001 | 0.0001 | 0.0022 | weak |

At Γ:

| ΔE (eV) | From | To | r² along x, y, z (Å²) | f along x | f along y | f along z | Kind |
| --- | --- | --- | --- | --- | --- | --- | --- |
| 1.818 | V1 (At p 99%) | C1 (At p 36%, At s 31% and Al s 23%) | 0.7920, 0.0008, 0.0000 | 0.3780 | 0.0004 | 0.0000 | allowed |
| 1.898 | V2 (At p 99%) | C1 (At p 36%, At s 31% and Al s 23%) | 0.0005, 0.6609, 0.0001 | 0.0003 | 0.3292 | 0.0000 | allowed |
| 2.333 | V1 (At p 99%) | C2 (At p 48%, Al s 27% and At s 14%) | 0.0005, 0.0000, 0.0016 | 0.0003 | 0.0000 | 0.0010 | forbidden |
| 2.375 | V1 (At p 99%) | C3 (At p 36%, Al s 20%, Mg s 19% and At d 16%) | 0.0000, 0.0019, 0.0000 | 0.0000 | 0.0012 | 0.0000 | weak |
| 2.399 | V3 (At p 99%) | C1 (At p 36%, At s 31% and Al s 23%) | 0.2909, 0.0001, 0.0019 | 0.1832 | 0.0001 | 0.0012 | allowed |
| 2.413 | V2 (At p 99%) | C2 (At p 48%, Al s 27% and At s 14%) | 0.0000, 0.0003, 0.0000 | 0.0000 | 0.0002 | 0.0000 | forbidden |
| 2.454 | V2 (At p 99%) | C3 (At p 36%, Al s 20%, Mg s 19% and At d 16%) | 0.0020, 0.0000, 0.0005 | 0.0013 | 0.0000 | 0.0003 | weak |
| 2.497 | V4 (At p 99%) | C1 (At p 36%, At s 31% and Al s 23%) | 0.0754, 0.0003, 1.1822 | 0.0494 | 0.0002 | 0.7747 | allowed |
| 2.604 | V5 (At p 99%) | C1 (At p 36%, At s 31% and Al s 23%) | 0.0001, 0.0080, 0.0505 | 0.0000 | 0.0054 | 0.0345 | weak |
| 2.640 | V1 (At p 99%) | C4 (At p 43%, Al s 24% and At d 14%) | 0.0000, 0.0011, 0.0001 | 0.0000 | 0.0008 | 0.0001 | forbidden |
| 2.647 | V6 (At p 99%) | C1 (At p 36%, At s 31% and Al s 23%) | 4.8619, 0.0011, 0.0100 | 3.3775 | 0.0007 | 0.0069 | allowed |
| 2.677 | V7 (At p 98%) | C1 (At p 36%, At s 31% and Al s 23%) | 0.1040, 0.0023, 2.3131 | 0.0731 | 0.0016 | 1.6255 | allowed |

The lowest transition, at Γ, goes from At p 99% to At p 36%, At s 31% and Al s 23%. It is allowed, with f = 0.378 along x.

#### The spectrum

These are rows of VASP's imaginary part, every 0.1 eV and then every 0.5, on the 4×4×2 mesh, from just under the gap, before any shift.

```
  frequency dependent IMAGINARY DIELECTRIC FUNCTION (independent particle, no local field effects) density-density
     E(ev)      X         Y         Z
    1.600000    0.000000    0.000000    0.000000
    1.700000    0.000000    0.000000    0.000000
    1.800000    0.000000    0.000000    0.000000
    1.900000    0.000011    0.000007    0.000000
    2.000000    0.001917    0.001241    0.000015
    2.100000    0.051041    0.032547    0.000471
    2.200000    0.236771    0.149322    0.003212
    2.300000    0.225571    0.174722    0.016984
    2.400000    0.084576    0.171710    0.050154
    2.500000    0.042960    0.096512    0.034455
    2.600000    0.089380    0.046180    0.024111
    2.700000    0.320714    0.132627    0.070192
    2.800000    0.461575    0.218756    0.182181
    2.900000    0.599291    0.337804    0.511148
    3.000000    1.496902    0.940759    1.105173
    3.100000    2.153221    1.516689    1.185972
    3.200000    1.799415    1.377154    1.022778
    3.300000    1.505096    0.957241    0.889284
    3.400000    1.865292    1.302145    1.202626
    3.500000    1.953335    1.729550    1.478711
    3.600000    1.675883    1.703785    1.638083
    3.700000    1.890642    1.981726    1.763121
    3.800000    2.175885    2.178850    2.041517
    3.900000    2.182771    1.873049    2.283478
    4.000000    2.782251    2.112663    2.714785
    4.100000    3.668709    2.977890    2.967152
    4.200000    3.117245    2.885668    3.762183
    4.300000    2.639006    2.808192    5.000510
    4.400000    3.287739    2.367227    4.976138
    4.500000    4.351120    3.000038    4.747550
    4.600000    3.976632    4.264975    4.947857
    4.700000    3.215699    4.550758    5.840433
    4.800000    4.185599    5.286056    6.830547
    4.900000    6.504495    6.512624    6.622907
    5.000000    7.948899    7.174950    6.211519
    5.100000    8.302277    7.660907    6.615730
    5.200000    7.070432    8.631286    7.230309
    5.300000    8.196555   10.073773    7.281588
    5.400000    8.801998    8.823061    6.958086
    5.500000    8.260483    7.450813    7.497565
    5.600000    6.569083    6.282847    8.181002
    5.700000    6.452047    6.242471    8.203913
    5.800000    7.167160    6.466573    7.664600
    5.900000    7.368915    7.367516    7.168692
    6.000000    7.213346    8.661439    6.751950
    6.100000    6.903955    9.040059    6.201450
    6.200000    6.495735    7.775744    6.311693
    6.300000    6.109758    6.849049    6.584679
    6.400000    6.047951    6.132280    6.271076
    6.500000    6.122473    5.750689    6.320623
    6.600000    5.907623    5.464093    6.614231
    6.700000    6.178890    5.828334    7.345685
    6.800000    6.695522    6.070371    7.667147
    6.900000    6.982101    6.557299    7.284465
    7.000000    6.609921    7.041370    7.625945
    7.100000    6.486833    7.246077    7.999065
    7.200000    6.577156    7.795146    8.146455
    7.300000    7.167850    9.017574    8.601586
    7.400000    8.097665    8.861152    8.272019
    7.500000    7.919818    7.943793    7.949169
    7.600000    6.855902    7.270967    7.850553
    7.700000    6.207760    6.414706    7.403247
    7.800000    6.086124    5.606563    7.196997
    7.900000    5.639412    5.307641    6.867143
    8.000000    5.200266    5.409582    6.087101
    8.100000    4.995360    5.629585    5.325563
    8.200000    4.871835    5.418593    4.654590
    8.300000    4.748503    4.725409    4.175307
    8.400000    4.443219    4.361726    3.853171
    8.500000    4.401427    4.419032    3.893301
    8.600000    4.235779    4.242817    3.762431
    8.700000    4.088100    4.051166    3.463822
    8.800000    3.848539    3.934662    3.323803
    8.900000    3.789818    3.878079    3.286131
    9.000000    3.720150    3.824580    3.143775
    9.100000    3.587404    3.637925    2.887670
    9.200000    3.582301    3.375800    2.810968
    9.300000    3.479749    3.072225    2.880379
    9.400000    3.247615    2.944671    2.824126
    9.500000    2.907521    2.806781    2.636764
    9.600000    2.766928    2.577070    2.563809
    9.700000    2.793183    2.487046    2.545393
    9.800000    2.763832    2.480531    2.622886
    9.900000    2.566806    2.291927    2.637464
   10.000000    2.431754    2.144965    2.508225
   10.100000    2.299103    2.081157    2.320142
   10.200000    2.218499    2.107676    2.279466
   10.300000    2.202546    2.086415    2.296291
   10.400000    2.147303    1.956981    2.127466
   10.500000    2.073574    1.826353    1.970341
   10.600000    1.996376    1.766698    1.795971
   10.700000    1.901748    1.799927    1.686586
   10.800000    1.863155    1.759766    1.642612
   10.900000    1.815555    1.641094    1.561745
   11.000000    1.792100    1.575509    1.498185
   11.100000    1.778353    1.518617    1.453702
   11.200000    1.655992    1.402134    1.383135
   11.300000    1.506203    1.341859    1.295693
   11.400000    1.420216    1.375929    1.246168
   11.500000    1.399645    1.350489    1.205018
   11.600000    1.372454    1.320412    1.186998
   11.700000    1.296572    1.272940    1.189447
   11.800000    1.220197    1.208426    1.185338
   12.000000    1.107689    1.147014    1.116546
   12.500000    0.951137    0.944161    0.883515
   13.000000    0.811893    0.836184    0.785869
   13.500000    0.682704    0.681404    0.734634
   14.000000    0.596563    0.620166    0.604515
   14.500000    0.530779    0.543226    0.533974
   15.000000    0.507708    0.518155    0.485994
   15.500000    0.461039    0.456562    0.456269
   16.000000    0.418252    0.434642    0.430027
   16.500000    0.348379    0.379210    0.411334
   17.000000    0.401386    0.434290    0.498552
   17.500000    0.384914    0.435653    0.430406
   18.000000    0.486665    0.458158    0.450581
   18.500000    0.412038    0.415977    0.404883
   19.000000    0.379203    0.372037    0.371446
   19.500000    0.312640    0.321270    0.348866
   20.000000    0.316634    0.320853    0.309363
   20.500000    0.276685    0.289290    0.296801
   21.000000    0.246292    0.245474    0.250112
   21.500000    0.236182    0.217721    0.217898
   22.000000    0.206493    0.193053    0.183450
   22.500000    0.171049    0.173135    0.154869
```

Every transition under 30 eV was moved up by the 0.330 eV that brings the gap to HSE06's, with its dipole kept, and ε₁ was found again. That takes the mean static permittivity from 5.06 to 4.85, with principal values from 4.82 to 4.89.

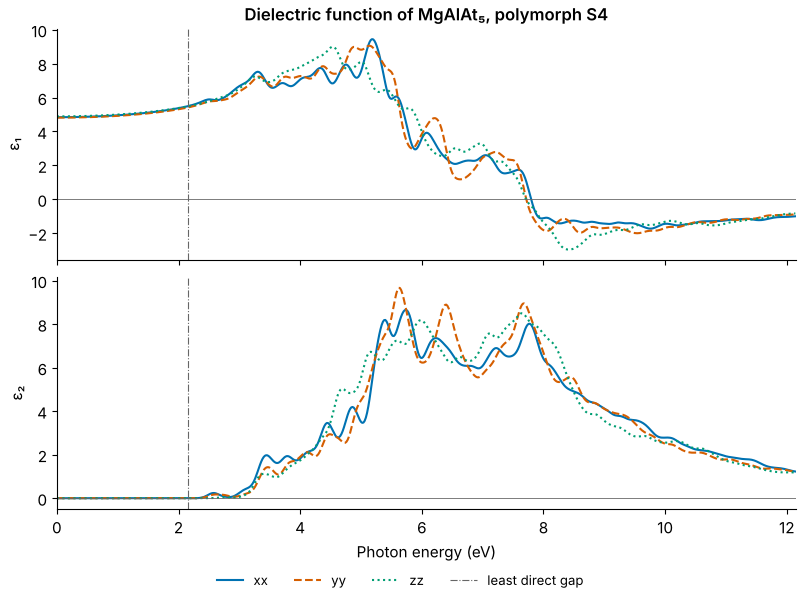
The real (top) and imaginary (bottom) diagonal parts of the dielectric tensor from independent transitions in r²SCAN+rVV10, moved up by 0.33 eV to HSE06's gap, smoothed by 0.05 eV.

The table gives the tensor that results, in the axes above, each value as a mean over 0.02 eV. The complex index is n + ik = √ε, the absorption coefficient is α = 4πk/λ, and the reflectance face on is |(√ε − 1)/(√ε + 1)|². In the table n, k and α are those of the mean of the tensor's diagonal, and R is the mean over its three principal polarisations.

| Energy (eV) | ε₁ xx | ε₁ yy | ε₁ zz | ε₁ xy | ε₁ xz | ε₁ yz | ε₂ xx | ε₂ yy | ε₂ zz | ε₂ xy | ε₂ xz | ε₂ yz | n | k | α (1/µm) | R (%) |
| --- | --- | --- | --- | --- | --- | --- | --- | --- | --- | --- | --- | --- | --- | --- | --- | --- |
| 0.0 | 4.84 | 4.82 | 4.89 | 0.00 | 0.00 | 0.00 | 0.00 | 0.00 | 0.00 | 0.00 | 0.00 | 0.00 | 2.202 | 0.000 | 0.00 | 14.1 |
| 0.5 | 4.87 | 4.84 | 4.92 | 0.00 | 0.00 | 0.00 | 0.00 | 0.00 | 0.00 | 0.00 | 0.00 | 0.00 | 2.208 | 0.000 | 0.00 | 14.2 |
| 1.0 | 4.95 | 4.92 | 5.00 | 0.00 | 0.00 | 0.00 | 0.00 | 0.00 | 0.00 | 0.00 | 0.00 | 0.00 | 2.227 | 0.000 | 0.00 | 14.5 |
| 1.2 | 5.01 | 4.97 | 5.05 | 0.00 | 0.00 | 0.00 | 0.00 | 0.00 | 0.00 | 0.00 | 0.00 | 0.00 | 2.238 | 0.000 | 0.00 | 14.6 |
| 1.3 | 5.04 | 5.00 | 5.08 | 0.00 | 0.00 | 0.00 | 0.00 | 0.00 | 0.00 | 0.00 | 0.00 | 0.00 | 2.245 | 0.000 | 0.00 | 14.7 |
| 1.4 | 5.07 | 5.03 | 5.11 | 0.00 | 0.00 | 0.00 | 0.00 | 0.00 | 0.00 | 0.00 | 0.00 | 0.00 | 2.252 | 0.000 | 0.00 | 14.8 |
| 1.5 | 5.11 | 5.07 | 5.14 | 0.00 | 0.00 | 0.00 | 0.00 | 0.00 | 0.00 | 0.00 | 0.00 | 0.00 | 2.260 | 0.000 | 0.00 | 14.9 |
| 1.6 | 5.15 | 5.11 | 5.18 | 0.00 | 0.00 | 0.00 | 0.00 | 0.00 | 0.00 | 0.00 | 0.00 | 0.00 | 2.269 | 0.000 | 0.00 | 15.1 |
| 1.7 | 5.20 | 5.15 | 5.23 | -0.01 | 0.00 | 0.00 | 0.00 | 0.00 | 0.00 | 0.00 | 0.00 | 0.00 | 2.279 | 0.000 | 0.00 | 15.2 |
| 1.8 | 5.25 | 5.20 | 5.27 | -0.01 | 0.00 | 0.00 | 0.00 | 0.00 | 0.00 | 0.00 | 0.00 | 0.00 | 2.289 | 0.000 | 0.00 | 15.4 |
| 1.9 | 5.31 | 5.25 | 5.33 | -0.01 | 0.00 | 0.00 | 0.00 | 0.00 | 0.00 | 0.00 | 0.00 | 0.00 | 2.301 | 0.000 | 0.00 | 15.5 |
| 2.0 | 5.37 | 5.31 | 5.38 | -0.01 | 0.00 | 0.00 | 0.00 | 0.00 | 0.00 | 0.00 | 0.00 | 0.00 | 2.314 | 0.000 | 0.00 | 15.7 |
| 2.1 | 5.45 | 5.38 | 5.45 | -0.01 | 0.00 | 0.00 | 0.00 | 0.00 | 0.00 | 0.00 | 0.00 | 0.00 | 2.329 | 0.000 | 0.00 | 15.9 |
| 2.2 | 5.53 | 5.45 | 5.51 | -0.01 | 0.00 | 0.00 | 0.00 | 0.00 | 0.00 | 0.00 | 0.00 | 0.00 | 2.345 | 0.000 | 0.00 | 16.2 |
| 2.3 | 5.64 | 5.54 | 5.59 | -0.01 | 0.01 | 0.00 | 0.00 | 0.00 | 0.00 | 0.00 | 0.00 | 0.00 | 2.364 | 0.000 | 0.00 | 16.4 |
| 2.4 | 5.79 | 5.67 | 5.68 | -0.01 | 0.01 | 0.00 | 0.02 | 0.02 | 0.00 | -0.01 | 0.00 | 0.00 | 2.390 | 0.003 | 0.07 | 16.8 |
| 2.5 | 5.92 | 5.79 | 5.78 | 0.01 | 0.01 | 0.00 | 0.18 | 0.11 | 0.00 | -0.01 | 0.01 | 0.00 | 2.415 | 0.020 | 0.52 | 17.2 |
| 2.6 | 5.83 | 5.79 | 5.89 | 0.00 | 0.00 | 0.00 | 0.27 | 0.18 | 0.01 | 0.02 | 0.00 | 0.00 | 2.416 | 0.032 | 0.84 | 17.2 |
| 2.7 | 5.89 | 5.84 | 6.01 | -0.02 | 0.00 | -0.01 | 0.11 | 0.17 | 0.04 | 0.00 | 0.00 | 0.01 | 2.432 | 0.022 | 0.60 | 17.4 |
| 2.8 | 6.11 | 5.90 | 6.12 | -0.01 | 0.01 | 0.00 | 0.05 | 0.13 | 0.04 | 0.00 | -0.01 | 0.00 | 2.458 | 0.015 | 0.43 | 17.8 |
| 2.9 | 6.40 | 6.10 | 6.29 | -0.02 | 0.03 | 0.00 | 0.06 | 0.05 | 0.02 | 0.00 | 0.00 | 0.00 | 2.503 | 0.009 | 0.25 | 18.4 |
| 3.0 | 6.70 | 6.36 | 6.53 | -0.02 | 0.04 | 0.00 | 0.25 | 0.10 | 0.05 | -0.01 | 0.02 | 0.00 | 2.555 | 0.026 | 0.79 | 19.1 |
| 3.1 | 6.85 | 6.57 | 6.82 | -0.01 | 0.05 | 0.01 | 0.43 | 0.20 | 0.15 | -0.01 | 0.04 | 0.00 | 2.598 | 0.050 | 1.57 | 19.7 |
| 3.2 | 7.18 | 6.88 | 7.19 | -0.04 | 0.07 | 0.02 | 0.53 | 0.28 | 0.38 | -0.01 | 0.12 | 0.01 | 2.663 | 0.074 | 2.40 | 20.6 |
| 3.3 | 7.65 | 7.30 | 7.27 | -0.03 | -0.16 | 0.00 | 1.19 | 0.72 | 0.99 | -0.10 | 0.23 | 0.08 | 2.727 | 0.177 | 5.93 | 21.7 |
| 3.4 | 7.20 | 7.13 | 6.96 | 0.12 | -0.27 | -0.12 | 2.01 | 1.37 | 1.14 | -0.02 | -0.16 | 0.02 | 2.679 | 0.281 | 9.69 | 21.3 |
| 3.5 | 6.55 | 6.68 | 6.89 | -0.01 | 0.07 | -0.05 | 1.93 | 1.47 | 1.08 | 0.06 | -0.23 | -0.08 | 2.606 | 0.286 | 10.15 | 20.4 |
| 3.6 | 6.61 | 6.64 | 7.08 | -0.01 | 0.17 | 0.00 | 1.55 | 1.08 | 0.91 | 0.01 | -0.03 | -0.05 | 2.613 | 0.226 | 8.25 | 20.3 |
| 3.7 | 6.93 | 7.20 | 7.45 | -0.03 | 0.10 | 0.02 | 1.75 | 1.13 | 1.10 | 0.02 | 0.09 | -0.05 | 2.694 | 0.246 | 9.24 | 21.4 |
| 3.8 | 6.68 | 7.23 | 7.58 | -0.02 | 0.03 | 0.03 | 2.02 | 1.67 | 1.40 | -0.04 | 0.12 | -0.01 | 2.695 | 0.315 | 12.12 | 21.6 |
| 3.9 | 6.69 | 7.13 | 7.65 | 0.03 | -0.03 | 0.03 | 1.71 | 1.68 | 1.59 | 0.00 | 0.11 | -0.01 | 2.693 | 0.308 | 12.18 | 21.6 |
| 4.0 | 7.11 | 7.31 | 7.80 | -0.01 | -0.07 | 0.00 | 1.79 | 1.90 | 1.72 | 0.03 | 0.09 | 0.02 | 2.741 | 0.329 | 13.34 | 22.3 |
| 4.1 | 7.22 | 7.19 | 8.00 | -0.06 | -0.11 | 0.00 | 2.13 | 2.17 | 1.96 | 0.02 | 0.05 | -0.04 | 2.759 | 0.378 | 15.73 | 22.7 |
| 4.2 | 7.30 | 7.06 | 8.17 | -0.07 | -0.10 | 0.05 | 2.17 | 1.99 | 2.20 | -0.06 | 0.01 | 0.00 | 2.767 | 0.383 | 16.29 | 22.8 |
| 4.3 | 7.79 | 7.67 | 8.43 | -0.01 | -0.15 | 0.02 | 2.50 | 1.90 | 2.57 | -0.10 | 0.03 | 0.03 | 2.851 | 0.407 | 17.76 | 23.9 |
| 4.4 | 7.64 | 7.94 | 8.53 | 0.10 | -0.18 | 0.03 | 3.47 | 2.75 | 2.89 | -0.07 | -0.17 | 0.01 | 2.883 | 0.526 | 23.48 | 24.9 |
| 4.5 | 6.72 | 7.39 | 9.02 | 0.06 | 0.03 | 0.02 | 3.40 | 2.99 | 3.41 | 0.06 | -0.18 | 0.10 | 2.836 | 0.575 | 26.25 | 24.6 |
| 4.6 | 7.02 | 7.42 | 8.93 | -0.02 | 0.09 | -0.13 | 2.69 | 2.83 | 4.69 | 0.02 | -0.12 | 0.07 | 2.854 | 0.596 | 27.77 | 24.8 |
| 4.7 | 7.91 | 7.57 | 7.84 | -0.03 | 0.10 | -0.10 | 2.98 | 2.52 | 5.14 | -0.01 | 0.00 | -0.09 | 2.856 | 0.621 | 29.57 | 25.2 |
| 4.8 | 7.95 | 8.71 | 7.62 | 0.00 | 0.03 | 0.00 | 4.12 | 2.66 | 4.77 | -0.07 | -0.03 | -0.07 | 2.920 | 0.659 | 32.06 | 26.3 |
| 4.9 | 7.07 | 9.09 | 7.77 | 0.10 | 0.12 | 0.04 | 4.22 | 3.96 | 4.89 | 0.01 | -0.04 | -0.05 | 2.921 | 0.746 | 37.04 | 26.7 |
| 5.0 | 7.37 | 8.72 | 8.26 | -0.03 | 0.18 | 0.03 | 3.35 | 4.51 | 5.40 | 0.07 | 0.12 | 0.01 | 2.946 | 0.750 | 38.03 | 26.9 |
| 5.1 | 8.96 | 9.07 | 7.66 | -0.04 | -0.04 | 0.00 | 3.70 | 4.97 | 6.73 | -0.05 | 0.27 | -0.02 | 3.046 | 0.843 | 43.56 | 28.9 |
| 5.2 | 9.67 | 9.00 | 6.55 | 0.03 | -0.21 | 0.04 | 5.80 | 6.19 | 6.71 | -0.05 | 0.07 | 0.01 | 3.071 | 1.015 | 53.48 | 30.4 |
| 5.3 | 8.62 | 8.41 | 6.25 | 0.07 | -0.08 | -0.04 | 7.61 | 6.98 | 6.29 | -0.02 | -0.10 | 0.00 | 3.015 | 1.154 | 62.00 | 30.8 |
| 5.4 | 6.75 | 7.74 | 6.55 | 0.07 | 0.03 | 0.04 | 8.51 | 7.60 | 6.42 | 0.07 | 0.01 | -0.07 | 2.940 | 1.277 | 69.89 | 31.4 |
| 5.5 | 5.69 | 7.67 | 6.27 | -0.10 | -0.04 | 0.10 | 7.28 | 8.06 | 7.08 | 0.04 | 0.04 | 0.04 | 2.870 | 1.302 | 72.57 | 31.1 |
| 5.6 | 6.28 | 6.29 | 5.59 | 0.05 | -0.06 | -0.05 | 7.78 | 9.97 | 7.32 | -0.12 | 0.09 | 0.13 | 2.861 | 1.460 | 82.87 | 32.7 |
| 5.7 | 5.18 | 3.84 | 5.24 | 0.11 | -0.22 | -0.10 | 8.70 | 9.23 | 7.02 | 0.09 | 0.02 | -0.05 | 2.677 | 1.554 | 89.75 | 32.9 |
| 5.8 | 3.55 | 2.96 | 5.47 | -0.08 | -0.13 | 0.02 | 8.59 | 7.92 | 7.27 | 0.07 | -0.23 | -0.05 | 2.537 | 1.563 | 91.89 | 32.4 |
| 5.9 | 2.70 | 3.10 | 5.00 | -0.01 | 0.08 | 0.02 | 7.02 | 6.51 | 8.03 | -0.09 | -0.10 | 0.00 | 2.412 | 1.490 | 89.10 | 30.5 |
| 6.0 | 3.68 | 3.89 | 3.96 | 0.10 | -0.03 | -0.01 | 6.24 | 6.20 | 8.26 | 0.04 | -0.06 | 0.02 | 2.423 | 1.424 | 86.59 | 29.4 |
| 6.1 | 4.03 | 4.47 | 3.17 | -0.02 | 0.09 | -0.04 | 7.00 | 6.31 | 7.83 | 0.10 | -0.08 | -0.05 | 2.443 | 1.442 | 89.16 | 30.0 |
| 6.2 | 3.42 | 4.86 | 2.72 | -0.11 | 0.03 | 0.07 | 7.40 | 7.10 | 7.35 | 0.02 | 0.05 | -0.04 | 2.431 | 1.497 | 94.10 | 30.8 |
| 6.3 | 2.77 | 4.60 | 2.57 | -0.02 | -0.04 | 0.02 | 7.30 | 8.28 | 6.87 | -0.10 | -0.04 | 0.04 | 2.397 | 1.561 | 99.64 | 31.5 |
| 6.4 | 2.40 | 2.92 | 2.54 | 0.08 | 0.07 | 0.01 | 6.98 | 9.15 | 6.37 | -0.05 | -0.03 | 0.00 | 2.299 | 1.631 | 105.81 | 31.9 |
| 6.5 | 2.08 | 1.39 | 2.99 | 0.05 | -0.02 | 0.00 | 6.64 | 8.16 | 6.18 | 0.08 | 0.09 | 0.01 | 2.176 | 1.607 | 105.89 | 31.3 |
| 6.6 | 2.12 | 1.17 | 3.00 | -0.04 | -0.10 | 0.02 | 6.19 | 7.08 | 6.56 | 0.01 | -0.04 | 0.00 | 2.124 | 1.555 | 104.04 | 30.4 |
| 6.7 | 2.26 | 1.20 | 2.73 | 0.00 | -0.01 | 0.02 | 6.07 | 6.35 | 6.36 | 0.01 | -0.03 | 0.03 | 2.080 | 1.505 | 102.19 | 29.4 |
| 6.8 | 2.30 | 1.51 | 2.99 | -0.04 | -0.12 | -0.01 | 6.11 | 5.85 | 6.28 | 0.00 | -0.05 | 0.02 | 2.093 | 1.453 | 100.14 | 28.5 |
| 6.9 | 2.24 | 1.92 | 3.23 | 0.00 | 0.01 | 0.01 | 5.96 | 5.49 | 6.47 | -0.02 | -0.16 | 0.03 | 2.113 | 1.414 | 98.92 | 27.8 |
| 7.0 | 2.61 | 2.53 | 3.35 | -0.01 | 0.01 | -0.03 | 6.02 | 5.69 | 7.12 | -0.02 | -0.03 | 0.07 | 2.203 | 1.424 | 101.05 | 28.2 |
| 7.1 | 2.59 | 2.62 | 2.65 | 0.03 | -0.04 | -0.08 | 6.54 | 6.00 | 7.70 | -0.06 | -0.15 | -0.02 | 2.220 | 1.519 | 109.34 | 29.9 |
| 7.2 | 2.13 | 2.85 | 2.14 | 0.11 | 0.10 | 0.00 | 6.98 | 6.38 | 7.34 | 0.02 | -0.22 | -0.01 | 2.199 | 1.569 | 114.49 | 30.7 |
| 7.3 | 1.52 | 2.66 | 2.32 | 0.02 | 0.36 | -0.07 | 6.75 | 6.95 | 7.47 | 0.12 | -0.14 | 0.03 | 2.186 | 1.615 | 119.49 | 31.5 |
| 7.4 | 1.54 | 2.32 | 1.96 | -0.06 | 0.35 | -0.11 | 6.48 | 7.20 | 7.93 | 0.03 | 0.28 | -0.09 | 2.168 | 1.661 | 124.60 | 32.2 |
| 7.5 | 1.62 | 2.36 | 1.54 | 0.00 | -0.04 | 0.04 | 6.53 | 7.51 | 8.08 | 0.02 | 0.43 | -0.13 | 2.173 | 1.697 | 128.97 | 32.8 |
| 7.6 | 1.83 | 1.96 | 1.07 | -0.04 | -0.34 | 0.03 | 6.89 | 8.66 | 8.49 | 0.06 | 0.17 | -0.02 | 2.213 | 1.811 | 139.48 | 34.9 |
| 7.7 | 1.36 | 0.17 | 0.00 | -0.08 | -0.26 | 0.03 | 7.87 | 9.10 | 8.46 | 0.00 | -0.15 | -0.08 | 2.122 | 1.998 | 155.91 | 38.2 |
| 7.8 | -0.09 | -0.96 | -0.38 | -0.06 | -0.04 | 0.10 | 8.11 | 8.19 | 7.95 | -0.03 | -0.22 | -0.03 | 1.952 | 2.070 | 163.68 | 40.0 |
| 7.9 | -1.12 | -1.50 | -0.86 | -0.05 | 0.10 | 0.07 | 7.19 | 7.49 | 7.94 | -0.07 | -0.12 | 0.03 | 1.798 | 2.096 | 167.82 | 41.2 |
| 8.0 | -1.11 | -1.86 | -1.39 | 0.02 | 0.08 | 0.06 | 6.30 | 6.68 | 7.52 | -0.11 | 0.03 | 0.04 | 1.664 | 2.054 | 166.55 | 41.2 |
| 8.1 | -1.10 | -1.88 | -1.70 | 0.10 | -0.06 | -0.01 | 6.16 | 5.85 | 7.26 | -0.02 | 0.00 | 0.07 | 1.589 | 2.021 | 165.96 | 41.1 |
| 8.2 | -1.39 | -1.45 | -2.27 | 0.05 | 0.00 | 0.00 | 5.79 | 5.32 | 7.01 | 0.04 | -0.14 | 0.03 | 1.512 | 1.997 | 165.99 | 41.1 |
| 8.3 | -1.44 | -1.13 | -2.85 | 0.02 | 0.11 | -0.05 | 5.32 | 5.35 | 6.33 | 0.04 | -0.08 | 0.05 | 1.438 | 1.969 | 165.66 | 41.2 |
| 8.4 | -1.28 | -1.17 | -2.97 | -0.01 | 0.10 | -0.06 | 5.01 | 5.56 | 5.52 | 0.03 | 0.00 | -0.07 | 1.388 | 1.933 | 164.54 | 41.2 |
| 8.5 | -1.24 | -1.71 | -2.94 | -0.02 | 0.11 | 0.06 | 4.90 | 5.57 | 4.86 | 0.04 | 0.02 | -0.06 | 1.325 | 1.929 | 166.15 | 42.1 |
| 8.6 | -1.33 | -2.04 | -2.69 | -0.06 | 0.06 | 0.08 | 4.81 | 4.92 | 4.30 | -0.02 | 0.12 | 0.02 | 1.239 | 1.886 | 164.39 | 42.4 |
| 8.7 | -1.40 | -1.80 | -2.37 | 0.01 | -0.07 | 0.02 | 4.52 | 4.41 | 3.92 | -0.03 | 0.07 | 0.08 | 1.186 | 1.806 | 159.24 | 41.2 |
| 8.8 | -1.29 | -1.58 | -2.03 | -0.03 | -0.06 | -0.03 | 4.41 | 4.41 | 3.86 | -0.02 | -0.05 | 0.04 | 1.203 | 1.756 | 156.62 | 39.6 |
| 8.9 | -1.41 | -1.71 | -2.10 | 0.01 | 0.04 | -0.04 | 4.31 | 4.32 | 3.84 | -0.05 | -0.07 | 0.03 | 1.176 | 1.767 | 159.42 | 40.3 |
| 9.0 | -1.42 | -1.70 | -2.07 | 0.03 | 0.09 | -0.06 | 4.12 | 4.09 | 3.54 | -0.03 | -0.01 | -0.01 | 1.129 | 1.733 | 158.12 | 40.3 |
| 9.1 | -1.48 | -1.67 | -1.91 | 0.05 | 0.07 | -0.02 | 3.93 | 3.98 | 3.36 | -0.02 | 0.05 | -0.05 | 1.103 | 1.704 | 157.12 | 40.0 |
| 9.2 | -1.35 | -1.65 | -1.79 | 0.02 | 0.03 | 0.02 | 3.77 | 3.88 | 3.29 | 0.02 | 0.08 | -0.02 | 1.093 | 1.670 | 155.73 | 39.2 |
| 9.3 | -1.41 | -1.73 | -1.83 | 0.04 | -0.02 | 0.00 | 3.77 | 3.86 | 3.21 | 0.00 | 0.09 | -0.01 | 1.077 | 1.677 | 158.07 | 39.7 |
| 9.4 | -1.41 | -1.89 | -1.78 | 0.03 | -0.09 | -0.01 | 3.60 | 3.71 | 2.96 | 0.05 | 0.05 | -0.02 | 1.031 | 1.660 | 158.17 | 40.2 |
| 9.5 | -1.42 | -2.01 | -1.59 | -0.01 | -0.09 | 0.02 | 3.60 | 3.46 | 2.83 | 0.04 | -0.06 | -0.03 | 1.006 | 1.638 | 157.68 | 40.1 |
| 9.6 | -1.56 | -1.99 | -1.45 | -0.02 | 0.01 | 0.05 | 3.52 | 3.15 | 2.85 | 0.02 | -0.10 | -0.02 | 0.979 | 1.620 | 157.66 | 40.2 |
| 9.7 | -1.71 | -1.86 | -1.51 | -0.03 | 0.09 | 0.05 | 3.33 | 2.97 | 2.87 | 0.02 | -0.03 | 0.05 | 0.948 | 1.611 | 158.39 | 40.7 |
| 9.8 | -1.74 | -1.85 | -1.52 | -0.05 | 0.03 | -0.03 | 3.00 | 2.87 | 2.68 | -0.02 | 0.04 | 0.05 | 0.898 | 1.585 | 157.46 | 41.2 |
| 9.9 | -1.55 | -1.84 | -1.41 | -0.01 | 0.01 | -0.03 | 2.78 | 2.65 | 2.58 | -0.06 | -0.01 | -0.02 | 0.870 | 1.535 | 154.03 | 40.6 |
| 10.0 | -1.42 | -1.68 | -1.31 | 0.02 | 0.07 | 0.02 | 2.79 | 2.49 | 2.54 | -0.02 | 0.01 | -0.01 | 0.872 | 1.493 | 151.37 | 39.2 |
| 10.1 | -1.47 | -1.61 | -1.25 | 0.03 | 0.03 | -0.01 | 2.79 | 2.49 | 2.60 | -0.02 | 0.10 | 0.02 | 0.881 | 1.490 | 152.49 | 38.8 |
| 10.2 | -1.56 | -1.67 | -1.33 | 0.04 | -0.05 | 0.00 | 2.63 | 2.35 | 2.64 | 0.00 | 0.05 | -0.01 | 0.849 | 1.497 | 154.76 | 40.1 |
| 10.3 | -1.49 | -1.56 | -1.46 | 0.03 | -0.04 | 0.00 | 2.46 | 2.17 | 2.56 | 0.03 | 0.02 | 0.01 | 0.815 | 1.471 | 153.57 | 40.4 |
| 10.4 | -1.47 | -1.44 | -1.50 | 0.00 | -0.04 | -0.02 | 2.36 | 2.10 | 2.38 | 0.03 | 0.00 | 0.00 | 0.788 | 1.445 | 152.30 | 40.4 |
| 10.5 | -1.37 | -1.33 | -1.40 | 0.00 | -0.02 | 0.01 | 2.23 | 2.09 | 2.27 | 0.01 | -0.02 | -0.03 | 0.781 | 1.406 | 149.61 | 39.3 |
| 10.6 | -1.30 | -1.35 | -1.41 | 0.00 | 0.00 | 0.03 | 2.21 | 2.11 | 2.31 | 0.03 | 0.00 | 0.01 | 0.786 | 1.404 | 150.88 | 39.1 |
| 10.7 | -1.30 | -1.40 | -1.54 | -0.03 | -0.02 | -0.01 | 2.18 | 2.00 | 2.19 | 0.02 | 0.00 | 0.03 | 0.754 | 1.407 | 152.60 | 40.4 |
| 10.8 | -1.29 | -1.36 | -1.54 | -0.02 | -0.01 | -0.03 | 2.09 | 1.86 | 2.02 | -0.01 | -0.01 | -0.01 | 0.719 | 1.384 | 151.48 | 41.0 |
| 10.9 | -1.28 | -1.25 | -1.52 | 0.00 | -0.01 | 0.00 | 2.02 | 1.77 | 1.85 | -0.01 | 0.00 | -0.02 | 0.694 | 1.354 | 149.53 | 41.0 |
| 11.0 | -1.25 | -1.16 | -1.42 | -0.01 | -0.01 | 0.02 | 1.92 | 1.78 | 1.71 | -0.01 | -0.02 | -0.01 | 0.683 | 1.320 | 147.19 | 40.3 |
| 11.1 | -1.19 | -1.21 | -1.33 | 0.01 | 0.01 | 0.02 | 1.88 | 1.79 | 1.66 | -0.01 | -0.01 | 0.01 | 0.680 | 1.306 | 146.92 | 40.0 |
| 11.2 | -1.18 | -1.23 | -1.31 | 0.01 | -0.01 | 0.00 | 1.83 | 1.67 | 1.59 | 0.01 | 0.00 | 0.02 | 0.658 | 1.292 | 146.71 | 40.6 |
| 11.3 | -1.14 | -1.17 | -1.24 | -0.01 | -0.01 | -0.02 | 1.79 | 1.59 | 1.51 | 0.02 | -0.02 | 0.00 | 0.644 | 1.264 | 144.78 | 40.2 |
| 11.4 | -1.16 | -1.15 | -1.19 | -0.03 | 0.01 | 0.00 | 1.79 | 1.54 | 1.47 | 0.00 | -0.02 | -0.01 | 0.638 | 1.254 | 144.94 | 40.2 |
| 11.5 | -1.23 | -1.13 | -1.17 | -0.01 | 0.01 | 0.00 | 1.70 | 1.44 | 1.41 | -0.03 | -0.01 | 0.02 | 0.610 | 1.244 | 145.00 | 41.2 |
| 11.6 | -1.23 | -1.03 | -1.13 | 0.02 | 0.02 | -0.02 | 1.55 | 1.35 | 1.32 | -0.02 | -0.02 | 0.00 | 0.581 | 1.210 | 142.32 | 41.4 |
| 11.7 | -1.14 | -0.94 | -1.05 | 0.02 | 0.04 | -0.01 | 1.44 | 1.37 | 1.26 | 0.01 | 0.01 | -0.02 | 0.577 | 1.173 | 139.10 | 40.3 |
| 11.8 | -1.07 | -0.94 | -0.98 | 0.00 | 0.02 | 0.01 | 1.40 | 1.36 | 1.22 | 0.02 | 0.03 | -0.01 | 0.575 | 1.153 | 137.87 | 39.7 |
| 11.9 | -1.04 | -0.92 | -0.91 | -0.01 | 0.00 | 0.01 | 1.38 | 1.32 | 1.19 | 0.00 | 0.02 | 0.00 | 0.572 | 1.133 | 136.69 | 39.1 |
| 12.0 | -1.04 | -0.92 | -0.86 | 0.01 | -0.01 | 0.00 | 1.32 | 1.30 | 1.19 | -0.01 | 0.02 | -0.01 | 0.565 | 1.122 | 136.51 | 39.1 |
| 12.1 | -1.01 | -0.90 | -0.84 | 0.00 | -0.02 | 0.01 | 1.24 | 1.22 | 1.19 | 0.01 | 0.01 | -0.01 | 0.551 | 1.104 | 135.37 | 39.1 |
| 12.5 | -0.82 | -0.79 | -0.80 | 0.00 | 0.02 | 0.00 | 1.09 | 1.06 | 1.03 | 0.00 | 0.00 | 0.00 | 0.514 | 1.033 | 130.87 | 38.8 |
| 13.0 | -0.65 | -0.64 | -0.60 | 0.00 | 0.00 | 0.00 | 0.91 | 0.90 | 0.85 | 0.00 | 0.02 | 0.00 | 0.477 | 0.926 | 122.03 | 37.2 |
| 13.5 | -0.53 | -0.52 | -0.45 | 0.00 | 0.00 | 0.00 | 0.78 | 0.76 | 0.76 | 0.00 | -0.04 | -0.02 | 0.455 | 0.841 | 115.03 | 35.5 |
| 14.0 | -0.40 | -0.36 | -0.38 | 0.02 | 0.00 | 0.01 | 0.66 | 0.64 | 0.70 | 0.00 | -0.01 | 0.01 | 0.442 | 0.757 | 107.43 | 33.4 |
| 14.5 | -0.27 | -0.24 | -0.24 | -0.01 | 0.00 | 0.00 | 0.57 | 0.57 | 0.58 | 0.01 | 0.00 | -0.01 | 0.432 | 0.662 | 97.29 | 30.6 |
| 15.0 | -0.14 | -0.11 | -0.12 | 0.01 | 0.01 | 0.00 | 0.52 | 0.55 | 0.53 | 0.00 | 0.00 | 0.00 | 0.461 | 0.582 | 88.47 | 25.5 |
| 15.5 | -0.04 | -0.04 | -0.03 | 0.00 | 0.00 | 0.00 | 0.50 | 0.50 | 0.48 | 0.00 | 0.00 | 0.00 | 0.479 | 0.516 | 81.11 | 21.9 |
| 16.0 | 0.01 | 0.03 | 0.05 | 0.00 | 0.00 | 0.00 | 0.43 | 0.42 | 0.45 | 0.00 | 0.00 | -0.01 | 0.481 | 0.452 | 73.38 | 19.8 |
| 16.5 | 0.07 | 0.09 | 0.14 | 0.00 | -0.01 | 0.00 | 0.39 | 0.41 | 0.42 | 0.00 | 0.01 | 0.00 | 0.509 | 0.399 | 66.66 | 16.5 |
| 17.0 | 0.21 | 0.22 | 0.27 | 0.00 | 0.00 | 0.00 | 0.35 | 0.38 | 0.47 | 0.01 | 0.00 | -0.01 | 0.590 | 0.340 | 58.51 | 10.9 |
| 17.5 | 0.26 | 0.28 | 0.17 | 0.01 | 0.00 | 0.00 | 0.40 | 0.45 | 0.46 | 0.00 | 0.00 | 0.00 | 0.606 | 0.360 | 63.94 | 10.6 |
| 18.0 | 0.32 | 0.28 | 0.23 | 0.00 | 0.00 | 0.00 | 0.40 | 0.45 | 0.43 | 0.00 | 0.00 | 0.00 | 0.627 | 0.338 | 61.71 | 9.2 |
| 18.5 | 0.27 | 0.26 | 0.23 | 0.00 | -0.01 | 0.00 | 0.55 | 0.45 | 0.44 | 0.00 | 0.00 | 0.00 | 0.630 | 0.378 | 70.82 | 10.0 |
| 19.0 | 0.26 | 0.26 | 0.25 | 0.00 | 0.00 | 0.00 | 0.41 | 0.42 | 0.38 | 0.00 | 0.00 | 0.01 | 0.604 | 0.333 | 64.19 | 10.0 |
| 19.5 | 0.25 | 0.27 | 0.28 | -0.01 | 0.00 | 0.00 | 0.37 | 0.37 | 0.36 | 0.00 | 0.00 | -0.01 | 0.598 | 0.304 | 60.17 | 9.6 |
| 20.0 | 0.31 | 0.31 | 0.28 | 0.00 | 0.00 | 0.00 | 0.33 | 0.33 | 0.35 | 0.00 | 0.00 | 0.00 | 0.612 | 0.273 | 55.38 | 8.4 |
| 20.5 | 0.32 | 0.32 | 0.30 | 0.00 | 0.00 | 0.00 | 0.31 | 0.31 | 0.30 | 0.00 | 0.00 | 0.00 | 0.613 | 0.252 | 52.42 | 8.0 |
| 21.0 | 0.33 | 0.32 | 0.30 | 0.00 | 0.00 | 0.00 | 0.27 | 0.27 | 0.28 | 0.00 | 0.00 | 0.00 | 0.606 | 0.224 | 47.71 | 7.8 |
| 21.5 | 0.37 | 0.34 | 0.33 | 0.00 | 0.00 | 0.00 | 0.25 | 0.24 | 0.25 | 0.00 | 0.00 | 0.00 | 0.619 | 0.200 | 43.52 | 7.0 |
| 22.0 | 0.37 | 0.35 | 0.35 | 0.00 | 0.00 | 0.00 | 0.22 | 0.20 | 0.21 | 0.00 | 0.00 | 0.00 | 0.620 | 0.169 | 37.77 | 6.5 |
| 22.5 | 0.37 | 0.38 | 0.37 | 0.00 | 0.00 | 0.00 | 0.19 | 0.18 | 0.17 | 0.00 | 0.00 | 0.00 | 0.629 | 0.142 | 32.29 | 5.9 |
| 23.0 | 0.40 | 0.39 | 0.40 | 0.00 | 0.00 | 0.00 | 0.17 | 0.16 | 0.14 | 0.00 | 0.00 | 0.00 | 0.643 | 0.123 | 28.67 | 5.3 |

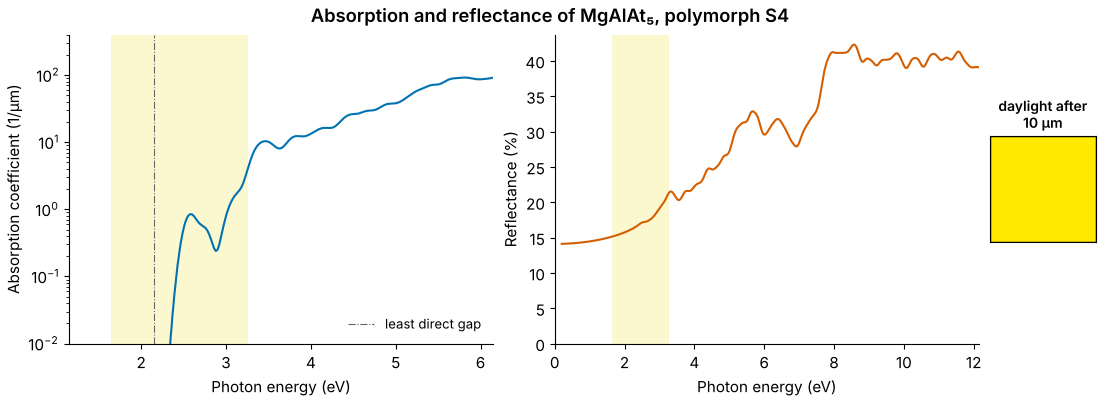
The absorption coefficient of the mean permittivity (left), and the reflectance face on as a mean over polarisations, smoothed by 0.05 eV (middle), moved up by 0.33 eV to HSE06's gap. Yellow marks the visible range. The square is the colour of daylight after 10 µm of the crystal, with no loss to reflection.

Daylight that has passed 10 µm of the crystal has the CIELAB coordinates L* 93, a* -4, b* 126, which is yellow. With no shift it has L* 49, a* 79, b* 65, which is red. Daylight and the eye are the CIE's standards, D65 and the observer of 1931.

These are the most prominent peaks of the mean ε₂ between bands below 12 eV, after smoothing by 0.1 eV. The shares are those of the transitions within 0.25 eV of each, by the shells on which they start and end.

| Energy (eV) | ε₂ | Largest shares |
| --- | --- | --- |
| 5.66 | 8.14 | At p → At p 36%, At p → At d 16% and At p → Al p 11% |
| 7.70 | 8.15 | At p → At d 32%, At p → At p 30% and At p → Al p 10% |

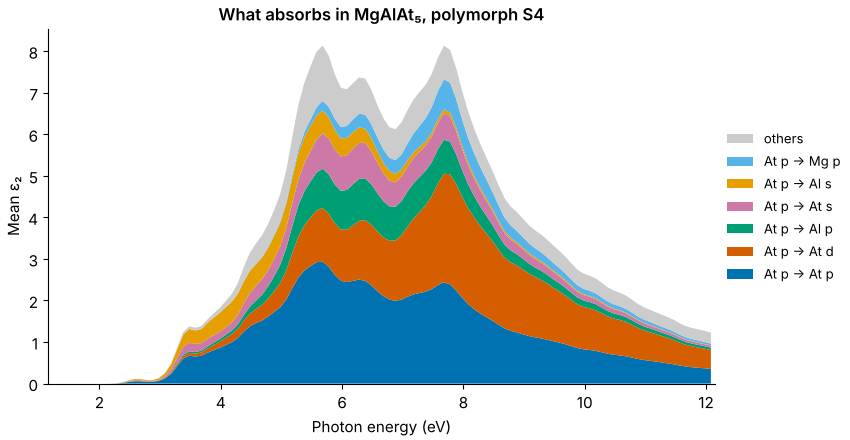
The mean ε₂, moved up by 0.33 eV to HSE06's gap, smoothed by 0.1 eV and split by the shells on which its transitions start and end. The shares are those at the coarser mesh's points, by the states' weights in the atoms' spheres.

#### Energy loss and films

A fast electron loses energy in proportion to −Im(1/ε), which peaks at a plasmon, where ε₁ passes through zero. A peak at which ε₁ stays far from zero comes from transitions between bands, and the main plasmon can lie above the range shown. Local fields, which are left out, move such peaks, and transitions above 30 eV count here only by their static part.

A free-standing film of thickness d passes the share |(1 − r²) e^(iδ) / (1 − r² e^(2iδ))|² of the light, with r = (√ε − 1)/(√ε + 1) and δ = 2π √ε d/λ. The table gives it in %, for the mean permittivity.

| Wavelength (nm) | 50 nm | 200 nm | 1000 nm |
| --- | --- | --- | --- |
| 193 | 0.3 | 0.0 | 0.0 |
| 248 | 8.5 | 0.0 | 0.0 |
| 355 | 38.9 | 8.8 | 0.0 |
| 405 | 48.1 | 38.3 | 17.7 |
| 486 | 48.5 | 80.5 | 36.4 |
| 589 | 55.3 | 54.2 | 93.4 |
| 656 | 59.1 | 55.9 | 99.9 |
| 1064 | 76.9 | 84.4 | 78.0 |
| 1550 | 87.2 | 57.4 | 87.8 |
| 2500 | 94.5 | 61.8 | 74.3 |

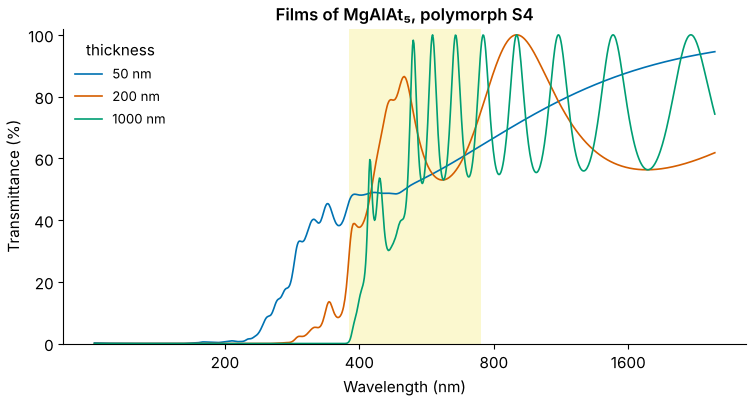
The transmittance of free-standing films of fine grains, with their interference fringes, moved up by 0.33 eV to HSE06's gap. Yellow marks the visible range.

#### Refractive index

Under the gap the principal indices are the roots of the tensor's eigenvalues, and the birefringence is the greatest less the least. The lattice's part, which lowers the index in the infrared, is left out.

| Wavelength (nm) | Least | Middle | Greatest | Mean | Birefringence |
| --- | --- | --- | --- | --- | --- |
| 656 | 2.290 | 2.303 | 2.307 | 2.300 | 0.017 |
| 1064 | 2.227 | 2.235 | 2.245 | 2.236 | 0.017 |
| 1550 | 2.210 | 2.217 | 2.227 | 2.218 | 0.017 |
| 2500 | 2.200 | 2.207 | 2.217 | 2.208 | 0.017 |
| 5000 | 2.196 | 2.202 | 2.213 | 2.204 | 0.017 |

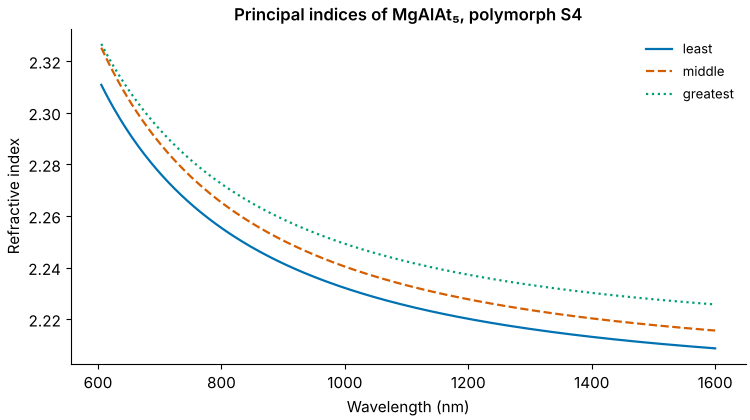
The three principal refractive indices where the crystal doesn't absorb by direct transitions, moved up by 0.33 eV to HSE06's gap. The lattice's part is left out.

Up to 1.61 eV the mean permittivity fits Sellmeier's form n² = 2.4693 + 2.3804 λ²/(λ² − 0.06682), with λ in µm, and misses by 4.5e-05 as a root mean square. From it come the group index, n − λ dn/dλ, and the dispersion of the group velocity, λ³/(2πc²) d²n/dλ². The lattice's part, which turns the dispersion negative in the infrared, is left out.

| Wavelength (nm) | Index | Group index | Dispersion (fs²/mm) |
| --- | --- | --- | --- |
| 1064 | 2.236 | 2.307 | 430 |
| 1550 | 2.218 | 2.249 | 269 |
| 2500 | 2.208 | 2.220 | 158 |

#### Excitons

The band structure's run gave the edges' curvatures along x, y and z, as inverse masses in units of the free electron's: 3.034, 0.514, 0.000 for holes and 4.840, 4.756, 3.654 for electrons. Their means are 1.183 and 4.417, so the reduced mass is μ = 1/(1.183 + 4.417) = 0.179. With the electronic permittivity ε = 4.85, the hydrogen model binds an exciton by 13.606 eV × μ/ε² = 103 meV, at a radius of 0.529 Å × ε/μ = 14.4 Å. The model leaves out the masses' anisotropy, and the lattice's own screening, which would lower the binding. kT at 300 K is 25.9 meV.

#### As a solar absorber

A film of thickness d with a mirror behind it absorbs the share 1 − exp(−2αd) of each energy in the standard spectrum AM1.5G (ASTM G173, 1000 W/m²), which gives its short-circuit current J. Its dark current is taken as the emission of a perfect absorber with its gap of 2.1482 eV, without spin–orbit coupling, at 300 K: J₀ = 2πq (kT)³ (x² + 2x + 2) exp(−x)/(h³c²) = 1.58e-30 mA/cm², with q the electron's charge and x the gap over kT. So a weak edge lowers the current, and isn't allowed to raise the open-circuit voltage, V = kT ln(J/J₀ + 1)/q. The efficiency is the greatest power on the diode's curve, J × V × the fill factor, over the sunlight's. All the sunlight above the gap would give 11.6 mA/cm² and 19.7%, which is Shockley and Queisser's limit. Defects, reflection and transport are left out.

| Thickness (nm) | J (mA/cm²) | Share of the light above the gap (%) | V (V) | Fill factor | Efficiency (%) |
| --- | --- | --- | --- | --- | --- |
| 50 | 0.97 | 8 | 1.773 | 0.925 | 1.6 |
| 100 | 1.57 | 14 | 1.786 | 0.925 | 2.6 |
| 200 | 2.37 | 20 | 1.796 | 0.925 | 3.9 |
| 500 | 3.85 | 33 | 1.809 | 0.926 | 6.4 |
| 1000 | 5.25 | 45 | 1.817 | 0.926 | 8.8 |
| 2000 | 6.52 | 56 | 1.822 | 0.926 | 11.0 |
| 5000 | 7.48 | 65 | 1.826 | 0.926 | 12.7 |

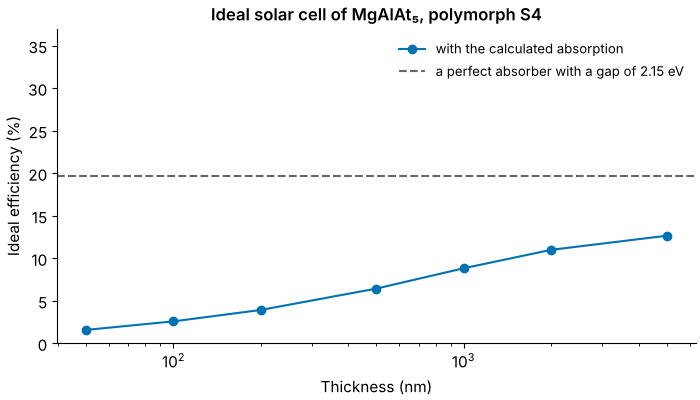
An ideal solar cell's efficiency against the film's thickness, with two passes of the light and a perfect absorber's dark current.

#### Error bars

Each value was found again from the coarser mesh's spectrum, and with the gap raised by its own error bar. Its error bar is the root of the sum of the two changes' squares. That covers the sampling of the Brillouin zone alone. The last column has each value with r²SCAN+rVV10's own gap, and so shows how much it hangs on the functional. Neither covers excitons, local fields or the lattice's motion.

|  | Finer mesh | Coarser mesh | Gap raised by its error bar | ± | With no shift |
| --- | --- | --- | --- | --- | --- |
| Mean electronic permittivity after the shift | 4.850 | 4.842 | 4.846 | 0.008 | 5.058 |
| Least principal permittivity | 4.816 | 4.787 | 4.812 | 0.029 | 5.021 |
| Greatest principal permittivity | 4.890 | 4.935 | 4.887 | 0.045 | 5.099 |
| Mean index at 1064 nm | 2.2358 | 2.2338 | 2.2350 | 0.0022 | 2.2898 |
| Birefringence at 1064 nm without local fields | 0.0171 | 0.0358 | 0.0171 | 0.0187 | 0.0176 |
| Energy at which absorption first reaches 1 per µm (eV) | 3.025 | 2.651 | 3.030 | 0.374 | 2.710 |
| Absorption 0.5 eV above the least direct gap (1/µm) | 0.71 | 0.97 | 0.71 | 0.26 | 0.62 |
| Absorption 1 eV above the least direct gap (1/µm) | 1.86 | 1.86 | 1.86 | 0.00 | 1.65 |
| Ideal solar efficiency of a 500 nm film (%) | 6.44 | 5.75 | 6.39 | 0.70 | 9.37 |
| Ideal solar efficiency of a 2 µm film (%) | 11.00 | 8.81 | 10.92 | 2.19 | 15.42 |
| Solar limit of a perfect absorber with the same gap (%) | 19.67 | 19.67 | 19.55 | 0.12 | 26.80 |
| Reflectance at 589 nm (%) | 15.94 | 15.90 | 15.92 | 0.05 | 17.27 |

The error bar of HSE06's gaps is the 0.0056 eV between its two meshes, and covers the mesh alone.

#### Limits

The shift rests on HSE06. Another hybrid can give another gap, which the error bars don't cover.

Local fields differ between the axes, so they can change the birefringence by far more than its error bar here. A self-consistent response to a field includes them, and this spectrum doesn't.

Gaussians at a few k-points give the absorption just above the edge as separate bumps, and what they spill under the least direct gap is cut from ε₂ but kept in ε₁. So the onset and any thin film's efficiency are rough.

```

mean electronic permittivity after the shift: 4.85 + 0.06 = 4.91, not 4.85 (1% more)
mean index at 1064 nm: 2.249, not 2.236 (0.6% more)
local fields are still left out, and the other values, tables and pictures keep the first bands
wall time: 1405 s on 16 CPU cores (AMD EPYC)
```

Further known sources of error: the limited number of empty bands.

## Carrier masses of MgAlAt5 (S4)

The bands are VASP's, in r²SCAN, with a Hubbard U where the polymorph has one.

The values are those of state S4, which stands for the polymorph.

### The bands

The cell, in Å, is the one relaxed in r²SCAN+rVV10, with 28 atoms. Tensors below are in its Cartesian frame, directions in square brackets are the nearest short multiples of its vectors, within 8°, and k-points are fractions of its reciprocal vectors.

```
    7.3933     0.0094     0.0178
    0.0046     8.7078     0.0035
   -3.6203    -2.1821    17.9287
```

The density was found in r²SCAN without spin–orbit coupling, in VASP, with plane waves to 500 eV on a 4×3×2 mesh. rVV10, which serves the forces, is left out.

VASP printed these iterations, with the energy, its change and the residuals:

```
       N       E                     dE             d eps       ncg     rms          rms(c)
DAV:   1    -0.125938528822E+04   -0.12594E+04   -0.62457E+00  7944   0.116E+01    0.282E+00
DAV:   2    -0.125928333416E+04    0.10195E+00   -0.71541E-01 10416   0.454E+00    0.202E+00
DAV:   3    -0.125927767295E+04    0.56612E-02   -0.35928E-01  9480   0.223E+00    0.699E-01
DAV:   4    -0.125927434663E+04    0.33263E-02   -0.72580E-02  9400   0.155E+00    0.763E-01
DAV:   5    -0.125927551741E+04   -0.11708E-02   -0.10736E-02  9736   0.669E-01    0.611E-01
DAV:   6    -0.125927548594E+04    0.31474E-04   -0.27655E-03  9416   0.283E-01    0.415E-01
DAV:   7    -0.125927561047E+04   -0.12453E-03   -0.11204E-03  7728   0.329E-01    0.466E-01
DAV:   8    -0.125927542847E+04    0.18199E-03   -0.56717E-04  6592   0.184E-01    0.108E-01
DAV:   9    -0.125927542338E+04    0.50955E-05   -0.88544E-05  3744   0.885E-02    0.930E-02
DAV:  10    -0.125927541099E+04    0.12388E-04   -0.75477E-05  3600   0.812E-02    0.559E-02
DAV:  11    -0.125927541106E+04   -0.64734E-07   -0.85146E-05  3568   0.803E-02    0.165E-02
DAV:  12    -0.125927541438E+04   -0.33291E-05   -0.55477E-05  3512   0.852E-02
   1 F= -.12592754E+04 E0= -.12592754E+04  d E =-.177051E-35
```

Transport needs the bands' slopes within a few kT of each edge, which a uniform mesh smooths over where a valley is narrow. So the levels were found on a 6×6×4 mesh, and its spacing was then halved, up to three times, wherever a band bends sharply near an edge. That gave 102 distinct k-points, 76 of them on the uniform mesh. 12 valence and 7 conduction bands come within 1.2 eV of the edges, and BoltzTraP2 fitted each by a Fourier series that reaches 132 Å in real space. The density, the levels and the fit took 5337 s on 16 CPUs (AMD EPYC).

These are the levels in eV that VASP returned at those k-points, beginning with the nearest to either edge. V1 is the highest valence level and C1 the lowest conduction level.

| k | V3 | V2 | V1 | C1 | C2 | C3 |
| --- | --- | --- | --- | --- | --- | --- |
| (0, 0, 0) | 0.5887 | 1.0865 | 1.1658 | 3.0298 | 3.5210 | 3.5789 |
| (0, 0, 0.25) | 0.5880 | 1.0865 | 1.1658 | 3.1237 | 3.4782 | 3.6115 |
| (0, 0, 0.125) | 0.5886 | 1.0865 | 1.1658 | 3.0554 | 3.5105 | 3.5880 |
| (0, 0, 0.5) | 0.5872 | 1.0865 | 1.1657 | 3.2702 | 3.3823 | 3.6508 |
| (0, 0, 0.375) | 0.5874 | 1.0865 | 1.1657 | 3.2122 | 3.4255 | 3.6383 |
| (0, 0.083, 0) | 0.5615 | 1.0484 | 1.1587 | 3.0931 | 3.5533 | 3.6200 |
| (0, 0.083, 0.125) | 0.5620 | 1.0490 | 1.1587 | 3.1248 | 3.5384 | 3.6328 |
| (0, 0.083, 0.25) | 0.5630 | 1.0501 | 1.1587 | 3.1937 | 3.5045 | 3.6587 |
| (0, 0.083, 0.375) | 0.5636 | 1.0510 | 1.1587 | 3.2759 | 3.4548 | 3.6848 |
| (0, 0.083, 0.5) | 0.5638 | 1.0513 | 1.1587 | 3.3115 | 3.4303 | 3.6922 |
| (0, 0.083, −0.375) | 0.5633 | 1.0509 | 1.1587 | 3.2468 | 3.4781 | 3.6744 |
| (0, 0.083, −0.25) | 0.5625 | 1.0498 | 1.1587 | 3.1663 | 3.5238 | 3.6466 |
| (0, 0.083, −0.125) | 0.5617 | 1.0487 | 1.1587 | 3.1086 | 3.5489 | 3.6254 |
| (0, 0.167, 0.25) | 0.5051 | 0.9503 | 1.1366 | 3.3481 | 3.5909 | 3.7736 |
| (0, 0.167, 0.5) | 0.5075 | 0.9535 | 1.1366 | 3.4218 | 3.5511 | 3.7997 |
| (0, 0.167, −0.25) | 0.5163 | 0.9480 | 1.1365 | 3.3035 | 3.6228 | 3.7487 |
| (0, 0.167, 0) | 0.5173 | 0.9441 | 1.1364 | 3.2564 | 3.6363 | 3.7292 |
| (0.083, 0.083, 0.375) | 0.5675 | 1.0238 | 1.1279 | 3.3547 | 3.4834 | 3.7108 |
| (0.083, 0.083, −0.375) | 0.5678 | 1.0225 | 1.1274 | 3.2847 | 3.5318 | 3.6631 |
| (0.083, 0.083, 0.125) | 0.5655 | 1.0203 | 1.1271 | 3.2174 | 3.5609 | 3.6724 |
| (0.083, 0.083, −0.125) | 0.5657 | 1.0187 | 1.1266 | 3.1760 | 3.5809 | 3.6348 |
| (0.083, −0.083, 0.5) | 0.5679 | 1.0274 | 1.1236 | 3.3666 | 3.4771 | 3.7006 |
| (0.083, −0.083, 0.25) | 0.5659 | 1.0253 | 1.1231 | 3.2610 | 3.5456 | 3.6901 |
| (0.083, −0.083, −0.25) | 0.5674 | 1.0245 | 1.1229 | 3.2401 | 3.5492 | 3.6508 |
| (0.083, −0.083, 0) | 0.5653 | 1.0218 | 1.1223 | 3.1729 | 3.5798 | 3.6417 |
| (0.083, 0, 0.5) | 0.5913 | 1.0775 | 1.1144 | 3.3225 | 3.4399 | 3.6567 |
| (0.083, 0, 0.375) | 0.5913 | 1.0775 | 1.1143 | 3.3008 | 3.4564 | 3.6699 |
| (0.083, 0, −0.375) | 0.5916 | 1.0775 | 1.1134 | 3.2544 | 3.4858 | 3.6301 |
| (0.083, 0, 0.25) | 0.5916 | 1.0776 | 1.1132 | 3.2234 | 3.5042 | 3.6555 |
| (0.083, 0, −0.25) | 0.5921 | 1.0776 | 1.1117 | 3.1781 | 3.5256 | 3.6068 |
| (0.083, 0, 0.125) | 0.5920 | 1.0776 | 1.1115 | 3.1543 | 3.5369 | 3.6266 |
| (0.083, 0, −0.125) | 0.5923 | 1.0776 | 1.1103 | 3.1271 | 3.5470 | 3.5965 |
| (0.083, 0, 0) | 0.5922 | 1.0776 | 1.1102 | 3.1182 | 3.5508 | 3.6037 |
| (0.167, 0.167, 0.25) | 0.5792 | 0.8126 | 1.0753 | 3.5512 | 3.6442 | 3.8357 |
| (0.167, 0.167, 0.5) | 0.5783 | 0.8126 | 1.0750 | 3.5428 | 3.6555 | 3.7874 |
| (0.167, 0.167, 0) | 0.5708 | 0.7988 | 1.0745 | 3.4759 | 3.6811 | 3.8002 |
| (0.167, 0.167, −0.25) | 0.5699 | 0.7985 | 1.0741 | 3.4715 | 3.6886 | 3.7648 |
| (0.167, −0.167, 0.5) | 0.5740 | 0.8169 | 1.0701 | 3.5634 | 3.6462 | 3.8101 |
| (0.167, −0.167, 0.25) | 0.5780 | 0.8107 | 1.0699 | 3.5245 | 3.6668 | 3.8292 |
| (0.167, −0.167, −0.25) | 0.5825 | 0.8051 | 1.0694 | 3.4965 | 3.6644 | 3.7750 |
| (0.167, −0.167, 0) | 0.5865 | 0.7972 | 1.0691 | 3.4689 | 3.6748 | 3.7883 |
| (0.167, 0, 0) | 0.6082 | 0.9618 | 1.0516 | 3.3226 | 3.6046 | 3.6601 |
| (0.167, 0, 0.25) | 0.6075 | 0.9719 | 1.0516 | 3.4067 | 3.5751 | 3.7055 |
| (0.167, 0, 0.5) | 0.6073 | 0.9736 | 1.0516 | 3.4537 | 3.5474 | 3.6730 |
| (0.167, 0, −0.25) | 0.6080 | 0.9639 | 1.0516 | 3.3514 | 3.5941 | 3.6394 |
| (0, 0.333, 0.5) | 0.6526 | 0.6814 | 1.0423 | 3.7041 | 3.8079 | 4.0636 |
| (0, 0.333, 0.25) | 0.6494 | 0.6752 | 1.0420 | 3.6953 | 3.8028 | 4.0630 |
| (0, 0.333, −0.25) | 0.6359 | 0.6829 | 1.0412 | 3.6603 | 3.8273 | 4.0194 |
| (0, 0.333, 0) | 0.6311 | 0.6769 | 1.0409 | 3.6527 | 3.8214 | 4.0166 |
| (0.167, 0.333, 0.25) | 0.5236 | 0.7558 | 1.0378 | 3.7367 | 3.7724 | 4.0557 |
| (0.167, 0.333, 0.5) | 0.5140 | 0.7561 | 1.0378 | 3.7072 | 3.7900 | 4.0144 |
| (0.167, 0.333, −0.25) | 0.4784 | 0.7526 | 1.0375 | 3.6919 | 3.7946 | 4.0128 |
| (0.167, 0.333, 0) | 0.4975 | 0.7524 | 1.0374 | 3.7151 | 3.7830 | 4.0517 |
| (0.167, −0.333, 0.5) | 0.5263 | 0.7592 | 1.0311 | 3.7273 | 3.7814 | 4.0470 |
| (0.167, −0.333, −0.25) | 0.5041 | 0.7606 | 1.0311 | 3.7017 | 3.7850 | 4.0217 |
| (0.167, −0.333, 0) | 0.4774 | 0.7638 | 1.0307 | 3.7010 | 3.7842 | 4.0329 |
| (0.167, −0.333, 0.25) | 0.5100 | 0.7625 | 1.0307 | 3.7271 | 3.7799 | 4.0603 |
| (0.333, 0, 0.25) | 0.6387 | 0.7203 | 0.9561 | 3.5544 | 3.6004 | 3.6477 |
| (0.333, 0, 0) | 0.6388 | 0.7177 | 0.9560 | 3.5484 | 3.6181 | 3.6286 |
| (0.333, 0, 0.5) | 0.6390 | 0.7195 | 0.9559 | 3.5470 | 3.6109 | 3.6541 |
| (0.333, 0, −0.25) | 0.6392 | 0.7171 | 0.9558 | 3.5537 | 3.6033 | 3.6480 |
| (0.167, 0.5, 0.25) | 0.3581 | 0.9205 | 0.9288 | 3.7931 | 3.8196 | 4.1668 |
| (0.167, 0.5, 0) | 0.3580 | 0.9199 | 0.9282 | 3.7926 | 3.8165 | 4.1644 |
| (0.167, 0.5, 0.5) | 0.3671 | 0.9211 | 0.9280 | 3.7860 | 3.8156 | 4.1581 |
| (0.167, 0.5, −0.25) | 0.3675 | 0.9204 | 0.9274 | 3.7867 | 3.8114 | 4.1578 |
| (0.333, 0.167, 0.25) | 0.6337 | 0.7072 | 0.9246 | 3.5915 | 3.7049 | 3.7169 |
| (0.333, 0.167, 0.5) | 0.6352 | 0.7070 | 0.9238 | 3.5962 | 3.7055 | 3.7490 |
| (0.333, −0.167, 0.25) | 0.6274 | 0.7154 | 0.9238 | 3.6071 | 3.6919 | 3.7574 |
| (0.333, −0.167, 0.5) | 0.6322 | 0.7152 | 0.9237 | 3.6187 | 3.6853 | 3.7300 |
| (0.333, 0.167, 0) | 0.6281 | 0.7065 | 0.9231 | 3.6209 | 3.6900 | 3.7151 |
| (0.333, 0.167, −0.25) | 0.6298 | 0.7063 | 0.9223 | 3.6275 | 3.6899 | 3.7453 |
| (0.333, −0.167, 0) | 0.6227 | 0.7166 | 0.9216 | 3.5820 | 3.6894 | 3.7486 |
| (0.333, −0.167, −0.25) | 0.6280 | 0.7164 | 0.9215 | 3.5914 | 3.6840 | 3.7233 |
| (0.333, 0.333, 0.25) | 0.4615 | 0.7987 | 0.8942 | 3.7247 | 3.7981 | 3.9368 |
| (0.333, 0.333, 0) | 0.4558 | 0.7983 | 0.8941 | 3.7369 | 3.7990 | 3.9479 |
| (0.333, 0.333, 0.5) | 0.4662 | 0.7998 | 0.8917 | 3.7349 | 3.7927 | 3.9628 |
| (0.333, 0.333, −0.25) | 0.4616 | 0.7994 | 0.8916 | 3.7500 | 3.7909 | 3.9739 |
| (0.333, −0.333, 0.25) | 0.4548 | 0.8091 | 0.8901 | 3.7301 | 3.7914 | 3.9703 |
| (0.333, −0.333, 0.5) | 0.4620 | 0.8081 | 0.8894 | 3.7409 | 3.7796 | 3.9784 |
| (0.333, −0.333, 0) | 0.4543 | 0.8090 | 0.8875 | 3.7157 | 3.7930 | 3.9436 |
| (0.333, −0.333, −0.25) | 0.4632 | 0.8081 | 0.8867 | 3.7233 | 3.7844 | 3.9474 |
| (0, 0.5, 0.5) | 0.3864 | 0.8803 | 0.8850 | 3.8509 | 3.8770 | 4.2068 |
| (0, 0.5, 0.25) | 0.3833 | 0.8785 | 0.8836 | 3.8475 | 3.8738 | 4.1956 |
| (0, 0.5, 0) | 0.3871 | 0.8778 | 0.8812 | 3.8449 | 3.8696 | 4.1886 |
| (0.333, 0.5, 0) | 0.3989 | 0.8580 | 0.8674 | 3.8158 | 3.8262 | 4.0697 |
| (0.333, 0.5, 0.25) | 0.3974 | 0.8590 | 0.8670 | 3.8110 | 3.8268 | 4.0641 |
| (0.333, 0.5, −0.25) | 0.3944 | 0.8579 | 0.8663 | 3.8147 | 3.8245 | 4.0762 |
| (0.333, 0.5, 0.5) | 0.3862 | 0.8590 | 0.8658 | 3.8103 | 3.8246 | 4.0671 |
| (0.5, 0, 0) | 0.6899 | 0.8257 | 0.8325 | 3.4302 | 3.5012 | 3.6290 |
| (0.5, 0, 0.25) | 0.6886 | 0.8255 | 0.8325 | 3.4541 | 3.4695 | 3.6375 |
| (0.5, 0, 0.5) | 0.6873 | 0.8252 | 0.8324 | 3.4398 | 3.4856 | 3.6253 |
| (0.5, 0.167, 0.5) | 0.6774 | 0.7579 | 0.7641 | 3.5578 | 3.5896 | 3.7208 |
| (0.5, 0.167, −0.25) | 0.6757 | 0.7552 | 0.7635 | 3.5734 | 3.6012 | 3.7315 |
| (0.5, 0.167, 0.25) | 0.6789 | 0.7575 | 0.7619 | 3.5463 | 3.5552 | 3.7329 |
| (0.5, 0.167, 0) | 0.6772 | 0.7555 | 0.7606 | 3.5380 | 3.5909 | 3.7316 |
| (0.5, 0.333, 0.25) | 0.6463 | 0.6529 | 0.6610 | 3.7767 | 3.7886 | 3.9122 |
| (0.5, 0.333, −0.25) | 0.6393 | 0.6512 | 0.6594 | 3.8127 | 3.8322 | 3.9030 |
| (0.5, 0.333, 0) | 0.6458 | 0.6536 | 0.6586 | 3.7802 | 3.7994 | 3.9150 |
| (0.5, 0.333, 0.5) | 0.6413 | 0.6529 | 0.6581 | 3.8086 | 3.8171 | 3.9038 |
| (0.5, 0.5, 0) | 0.6238 | 0.6305 | 0.6377 | 3.9468 | 3.9596 | 3.9674 |
| (0.5, 0.5, 0.25) | 0.6164 | 0.6292 | 0.6346 | 3.9468 | 3.9627 | 3.9719 |
| (0.5, 0.5, 0.5) | 0.6115 | 0.6253 | 0.6291 | 3.9488 | 3.9636 | 3.9778 |

BoltzTraP2 returned 1.1658 eV for the valence band's top and 3.0298 eV for the conduction band's bottom. Their difference is a gap of 1.864 eV, against 1.817 eV in the run that relaxed the cell, which had rVV10 and other settings. A semilocal gap is too narrow, and a hybrid functional widens it by mixing in exact exchange. In separate runs in our DFT code, the dielectric-dependent hybrid of r²SCAN made this state's gap 1.107 eV wider than r²SCAN did, so for transport the two sides were moved that much further apart. That matters only for carriers that heat excites across it, and leaves the masses as they are.

A series can swing between its points, so 24 further k-points beside the edges were calculated and kept out of the fit:

| k | V1 calculated | V1 fitted | C1 calculated | C1 fitted |
| --- | --- | --- | --- | --- |
| (0.005, −0.012, −0.011) | 1.1654 | 1.1653 | 3.0317 | 3.0316 |
| (−0.026, −0.009, 0.028) | 1.1602 | 1.1584 | 3.0398 | 3.0397 |
| (−0.016, 0.032, −0.071) | 1.1625 | 1.1619 | 3.0508 | 3.0508 |
| (−0.068, 0.059, 0.057) | 1.1317 | 1.1299 | 3.1208 | 3.1199 |
| (0.005, −0.012, 0.239) | 1.1654 | 1.1654 | 3.1176 | 3.1177 |
| (−0.026, −0.009, 0.278) | 1.1604 | 1.1588 | 3.1412 | 3.1402 |
| (−0.016, 0.032, 0.179) | 1.1625 | 1.1619 | 3.0933 | 3.0931 |
| (−0.068, 0.059, 0.307) | 1.1327 | 1.1313 | 3.2268 | 3.2272 |
| (0.005, −0.012, 0.489) | 1.1654 | 1.1653 | 3.2706 | 3.2706 |
| (−0.026, −0.009, −0.472) | 1.1606 | 1.1592 | 3.2758 | 3.2745 |
| (−0.016, 0.032, 0.429) | 1.1626 | 1.1621 | 3.2572 | 3.2580 |
| (−0.068, 0.059, −0.443) | 1.1333 | 1.1320 | 3.3238 | 3.3231 |
| (0.005, 0.155, −0.011) | 1.1407 | 1.1403 | 3.2286 | 3.2283 |
| (−0.026, 0.158, 0.028) | 1.1369 | 1.1368 | 3.2450 | 3.2458 |
| (−0.016, 0.199, −0.071) | 1.1226 | 1.1257 | 3.3337 | 3.3343 |
| (−0.068, 0.226, 0.057) | 1.1040 | 1.1087 | 3.4341 | 3.4403 |
| (0.005, 0.155, 0.239) | 1.1408 | 1.1404 | 3.3187 | 3.3188 |
| (−0.026, 0.158, 0.278) | 1.1370 | 1.1370 | 3.3424 | 3.3436 |
| (−0.016, 0.199, 0.179) | 1.1228 | 1.1259 | 3.3833 | 3.3844 |
| (−0.068, 0.226, 0.307) | 1.1042 | 1.1091 | 3.5067 | 3.5118 |
| (0.005, 0.155, −0.261) | 1.1407 | 1.1403 | 3.2838 | 3.2839 |
| (−0.026, 0.158, −0.222) | 1.1369 | 1.1369 | 3.2871 | 3.2875 |
| (−0.016, 0.199, −0.321) | 1.1228 | 1.1259 | 3.4076 | 3.4109 |
| (−0.068, 0.226, −0.193) | 1.1039 | 1.1086 | 3.4590 | 3.4653 |

Over all the bands, weighted by how near each level is to its edge, the root mean square miss is 2.4 meV. The series doesn't overshoot the calculated edges.

### Valleys and band edges

A valley is a minimum of a band's distance from the gap. Minima with a barrier of under 15 meV between them count as one valley, which is placed at a point of symmetry if it holds one, and its depth is that of its lowest point. These lie within 0.3 eV of their edge. Copies are those that symmetry makes, less any that are joined in that way, and more copies or bands hold more carriers at the same energy.

| Carriers | k | Depth (eV) | Copies | Bands |
| --- | --- | --- | --- | --- |
| holes | (0, 0, 0) | 0.000 | 1 | 1 |
| holes | (0, 0, 0.5) | 0.078 | 1 | 1 |
| electrons | (0, 0, 0) | 0.000 | 1 | 1 |

The highest valence band is 0.54 eV wide among the calculated points, and the lowest conduction band 0.92 eV.

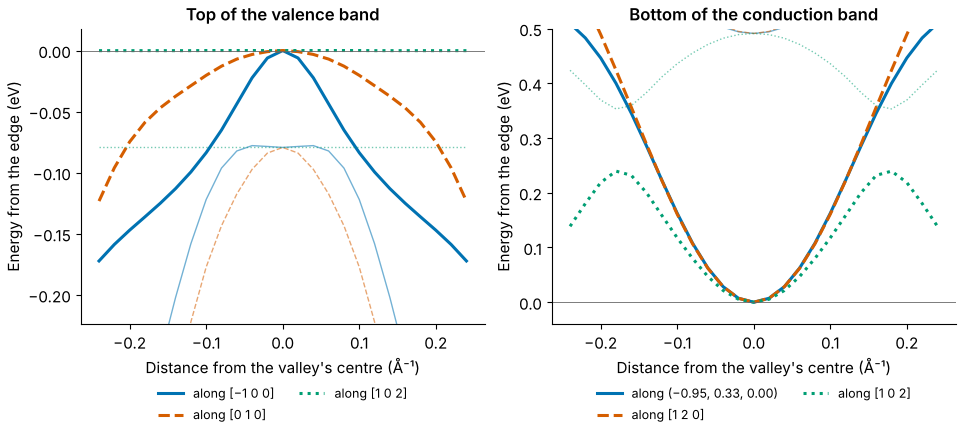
The interpolated bands of MgAlAt5 (S4) near each edge, in r²SCAN, along the three principal axes of that side's conductivity. Thick lines are the band at the edge, and thin ones any of the next three that come into view. The two panels have their own scales.

The band at the holes' edge, in eV from that edge, through k = (0, 0, 0):

| Distance (Å⁻¹) | Along [−1 0 0] | Along [0 1 0] | Along [1 0 2] |
| --- | --- | --- | --- |
| −0.24 | −0.1722 | −0.1232 | −0.0001 |
| −0.22 | −0.1587 | −0.0960 | −0.0001 |
| −0.20 | −0.1470 | −0.0747 | −0.0001 |
| −0.18 | −0.1361 | −0.0588 | −0.0001 |
| −0.16 | −0.1250 | −0.0469 | −0.0001 |
| −0.14 | −0.1130 | −0.0374 | −0.0001 |
| −0.12 | −0.0994 | −0.0288 | −0.0001 |
| −0.10 | −0.0836 | −0.0203 | 0.0000 |
| −0.08 | −0.0651 | −0.0128 | 0.0000 |
| −0.06 | −0.0437 | −0.0070 | 0.0000 |
| −0.04 | −0.0223 | −0.0032 | 0.0000 |
| −0.02 | −0.0061 | −0.0009 | 0.0000 |
| 0.00 | 0.0000 | 0.0000 | 0.0000 |
| 0.02 | −0.0061 | −0.0009 | 0.0000 |
| 0.04 | −0.0223 | −0.0032 | 0.0000 |
| 0.06 | −0.0437 | −0.0070 | 0.0000 |
| 0.08 | −0.0651 | −0.0128 | 0.0000 |
| 0.10 | −0.0836 | −0.0203 | 0.0000 |
| 0.12 | −0.0994 | −0.0288 | −0.0001 |
| 0.14 | −0.1130 | −0.0374 | −0.0001 |
| 0.16 | −0.1250 | −0.0469 | −0.0001 |
| 0.18 | −0.1361 | −0.0588 | −0.0001 |
| 0.20 | −0.1470 | −0.0747 | −0.0001 |
| 0.22 | −0.1587 | −0.0960 | −0.0001 |
| 0.24 | −0.1722 | −0.1232 | −0.0001 |

Its rise is its mean move away from the gap at ±0.04 Å⁻¹, and a parabola has m/mₑ = 3.81 eV Å² × k² over that rise. These masses are the fitted series' at this one point, and the next section's average over all the warm carriers.

| Along | Rise (meV) | Mass (mₑ) |
| --- | --- | --- |
| [−1 0 0] | 22.30 | 0.27 |
| [0 1 0] | 3.20 | 1.9 |
| [1 0 2] | 0.00 | flat |

The band at the electrons' edge, in eV from that edge, through k = (0, 0, 0):

| Distance (Å⁻¹) | Along (−0.95, 0.33, 0.00) | Along [1 2 0] | Along [1 0 2] |
| --- | --- | --- | --- |
| −0.24 | 0.5094 | 0.6048 | 0.1387 |
| −0.22 | 0.4830 | 0.5500 | 0.1804 |
| −0.20 | 0.4465 | 0.4894 | 0.2187 |
| −0.18 | 0.4001 | 0.4242 | 0.2396 |
| −0.16 | 0.3455 | 0.3565 | 0.2319 |
| −0.14 | 0.2852 | 0.2883 | 0.1999 |
| −0.12 | 0.2229 | 0.2223 | 0.1585 |
| −0.10 | 0.1626 | 0.1609 | 0.1177 |
| −0.08 | 0.1080 | 0.1069 | 0.0801 |
| −0.06 | 0.0626 | 0.0621 | 0.0471 |
| −0.04 | 0.0284 | 0.0284 | 0.0214 |
| −0.02 | 0.0072 | 0.0072 | 0.0054 |
| 0.00 | 0.0000 | 0.0000 | 0.0000 |
| 0.02 | 0.0072 | 0.0072 | 0.0054 |
| 0.04 | 0.0284 | 0.0284 | 0.0214 |
| 0.06 | 0.0626 | 0.0621 | 0.0471 |
| 0.08 | 0.1080 | 0.1069 | 0.0801 |
| 0.10 | 0.1626 | 0.1609 | 0.1177 |
| 0.12 | 0.2229 | 0.2223 | 0.1585 |
| 0.14 | 0.2852 | 0.2883 | 0.1999 |
| 0.16 | 0.3455 | 0.3565 | 0.2319 |
| 0.18 | 0.4001 | 0.4242 | 0.2396 |
| 0.20 | 0.4465 | 0.4894 | 0.2187 |
| 0.22 | 0.4830 | 0.5500 | 0.1804 |
| 0.24 | 0.5094 | 0.6048 | 0.1387 |

Its rises and masses are found in the same way.

| Along | Rise (meV) | Mass (mₑ) |
| --- | --- | --- |
| (−0.95, 0.33, 0.00) | 28.40 | 0.21 |
| [1 2 0] | 28.40 | 0.21 |
| [1 0 2] | 21.40 | 0.28 |

### Effective masses

The mass that counts for conduction averages over every valley and band that the carriers occupy. With one time τ between collisions, σ = ne²τ/m, so the calculated σ/τ and n give the tensor 1/m without any knowledge of τ.

For holes at 300 K, BoltzTraP2 returned these densities and conductivities, with σ/τ in 10¹⁶ S/(m s):

| Fermi level into the band (eV) | Holes per cm³ | xx | xy | xz | yy | yz | zz |
| --- | --- | --- | --- | --- | --- | --- | --- |
| −0.220 | 1.44×10¹⁶ | 0.0568 | −0.0023 | 0.0001 | 0.0236 | 0.0000 | 0.0000 |
| −0.200 | 3.11×10¹⁶ | 0.1231 | −0.0051 | 0.0003 | 0.0512 | 0.0000 | 0.0000 |
| −0.180 | 6.74×10¹⁶ | 0.2668 | −0.0110 | 0.0006 | 0.1109 | 0.0000 | 0.0001 |
| −0.160 | 1.46×10¹⁷ | 0.5779 | −0.0238 | 0.0014 | 0.2403 | 0.0000 | 0.0002 |
| −0.140 | 3.16×10¹⁷ | 1.2508 | −0.0515 | 0.0030 | 0.5205 | 0.0001 | 0.0005 |
| −0.120 | 6.84×10¹⁷ | 2.7031 | −0.1113 | 0.0064 | 1.1263 | 0.0002 | 0.0010 |
| −0.100 | 1.48×10¹⁸ | 5.8211 | −0.2397 | 0.0139 | 2.4324 | 0.0005 | 0.0022 |
| −0.080 | 3.17×10¹⁸ | 12.4426 | −0.5117 | 0.0296 | 5.2311 | 0.0011 | 0.0046 |
| −0.060 | 6.74×10¹⁸ | 26.1897 | −1.0746 | 0.0623 | 11.1524 | 0.0024 | 0.0098 |
| −0.040 | 1.40×10¹⁹ | 53.4771 | −2.1832 | 0.1273 | 23.3727 | 0.0051 | 0.0201 |
| −0.020 | 2.80×10¹⁹ | 103.3930 | −4.1755 | 0.2463 | 47.5020 | 0.0108 | 0.0392 |
| 0.000 | 5.29×10¹⁹ | 183.7270 | −7.2539 | 0.4380 | 92.0755 | 0.0226 | 0.0702 |
| +0.020 | 9.21×10¹⁹ | 293.8050 | −11.1073 | 0.7012 | 168.1070 | 0.0454 | 0.1123 |

Between those rows, the 1.0×10¹⁷ holes per cm³ of a net doping of 10¹⁷ have this σ/τ, in the same unit:

```
    0.3955    -0.0163     0.0009
   -0.0163     0.1645     0.0000
    0.0009     0.0000     0.0001
```

Dividing by ne²/mₑ = 0.2818, also in that unit, gives 1/m in 1/mₑ:

```
    1.404    -0.058     0.003
   -0.058     0.584     0.000
    0.003     0.000     0.001
```

Its principal masses are 0.71 along [1 0 0], 1.7 along [0 1 0] and over 30 along [1 0 2]. The conductivity mass of grains side by side is their harmonic mean, 1.51 mₑ. The Fermi level lies 0.170 eV from the edge, inside the gap, where one parabolic band of free electrons would hold 3.52×10¹⁶ per cm³. The density-of-states mass is therefore (1.00×10¹⁷/3.52×10¹⁶)^(2/3) = 2.01 mₑ.

With four different tenths of the k-points left out of the fit, though never the two at the edges, the conductivity mass is 1.509, 1.502, 1.509 and 1.514. Its largest change, 0.0075 mₑ, is taken as the error from the sampling.

For electrons at 300 K, BoltzTraP2 returned these densities and conductivities, with σ/τ in 10¹⁶ S/(m s):

| Fermi level into the band (eV) | Electrons per cm³ | xx | xy | xz | yy | yz | zz |
| --- | --- | --- | --- | --- | --- | --- | --- |
| −0.141 | 1.29×10¹⁶ | 0.1577 | −0.0003 | 0.0002 | 0.1568 | 0.0006 | 0.1146 |
| −0.121 | 2.78×10¹⁶ | 0.3412 | −0.0006 | 0.0005 | 0.3392 | 0.0012 | 0.2480 |
| −0.101 | 6.01×10¹⁶ | 0.7367 | −0.0014 | 0.0011 | 0.7326 | 0.0027 | 0.5356 |
| −0.081 | 1.29×10¹⁷ | 1.5839 | −0.0030 | 0.0023 | 1.5751 | 0.0058 | 1.1513 |
| −0.061 | 2.75×10¹⁷ | 3.3746 | −0.0065 | 0.0049 | 3.3559 | 0.0125 | 2.4518 |
| −0.041 | 5.77×10¹⁷ | 7.0604 | −0.0140 | 0.0102 | 7.0216 | 0.0268 | 5.1253 |
| −0.021 | 1.17×10¹⁸ | 14.2825 | −0.0304 | 0.0204 | 14.2051 | 0.0564 | 10.3496 |
| −0.001 | 2.25×10¹⁸ | 27.3458 | −0.0649 | 0.0376 | 27.2017 | 0.1148 | 19.7499 |
| +0.019 | 4.04×10¹⁸ | 48.5680 | −0.1338 | 0.0605 | 48.3244 | 0.2218 | 34.8816 |
| +0.039 | 6.68×10¹⁸ | 79.2957 | −0.2613 | 0.0794 | 78.9329 | 0.4035 | 56.4828 |
| +0.059 | 1.02×10¹⁹ | 119.5640 | −0.4763 | 0.0818 | 119.1080 | 0.6862 | 84.2491 |
| +0.079 | 1.47×10¹⁹ | 168.5630 | −0.8006 | 0.0620 | 168.1350 | 1.0876 | 117.2240 |
| +0.099 | 2.00×10¹⁹ | 225.2080 | −1.2375 | 0.0117 | 225.0970 | 1.6122 | 154.2390 |
| +0.119 | 2.62×10¹⁹ | 288.4390 | −1.7849 | −0.0862 | 289.1730 | 2.2407 | 194.0790 |
| +0.139 | 3.33×10¹⁹ | 357.3350 | −2.4480 | −0.2642 | 359.7130 | 2.9097 | 235.3780 |
| +0.159 | 4.13×10¹⁹ | 431.1090 | −3.2262 | −0.5545 | 436.1570 | 3.5213 | 276.3480 |

Between those rows, the 1.0×10¹⁷ electrons per cm³ of a net doping of 10¹⁷ have this σ/τ, in the same unit:

```
    1.2261    -0.0023     0.0018
   -0.0023     1.2193     0.0045
    0.0018     0.0045     0.8913
```

Dividing by ne²/mₑ = 0.2818, also in that unit, gives 1/m in 1/mₑ:

```
    4.351    -0.008     0.006
   -0.008     4.327     0.016
    0.006     0.016     3.163
```

Its principal masses are 0.23 along (0.96, −0.29, 0.00), 0.23 along [1 2 0] and 0.32 along [1 0 2]. The conductivity mass of grains side by side is their harmonic mean, 0.253 mₑ. The Fermi level lies 0.088 eV from the edge, inside the gap, where one parabolic band of free electrons would hold 8.34×10¹⁷ per cm³. The density-of-states mass is therefore (1.00×10¹⁷/8.34×10¹⁷)^(2/3) = 0.243 mₑ.

With four different tenths of the k-points left out of the fit, though never the two at the edges, the conductivity mass is 0.2543, 0.2533, 0.2527 and 0.2540. Its largest change, 9.9×10⁻⁴ mₑ, is taken as the error from the sampling. BoltzTraP2's four fits and sums, for both carriers, took 5 s on 4 CPUs (AMD EPYC).

Hotter carriers reach further from the edge, where a band is no longer a parabola and other valleys begin:

| Carriers | T (K) | Lightest | Middle | Heaviest | Conductivity mass | Density-of-states mass |
| --- | --- | --- | --- | --- | --- | --- |
| holes | 300 | 0.710 | 1.73 | over 30 | 1.51 | 2.01 |
| holes | 600 | 0.998 | 1.37 | over 30 | 1.73 | 1.89 |
| holes | 900 | 1.13 | 1.36 | over 30 | 1.85 | 1.83 |
| electrons | 300 | 0.230 | 0.231 | 0.316 | 0.253 | 0.243 |
| electrons | 600 | 0.253 | 0.256 | 0.382 | 0.286 | 0.259 |
| electrons | 900 | 0.294 | 0.312 | 0.520 | 0.352 | 0.289 |

### The undoped crystal

A band holds carriers as N = 2(m kT/2πħ²)^(3/2) levels at its edge would, with m the density-of-states mass above. Heat then excites nᵢ = √(N_c N_v) exp(−E_g/2kT) of each kind. The gap is 1.864 + 1.107 = 2.971 eV, with the correction from the dielectric-dependent hybrid of r²SCAN, and is kept at its value for atoms at rest. Hybrids differ in how much exact exchange they mix in, and so in the gap. In the calculation of this polymorph's optics, HSE06 widens it by 2.148 − 1.818 = 0.330 eV. That would multiply nᵢ at 300 K by exp((1.107 − 0.330) eV/2kT), which is about 3.4×10⁶, and shows how uncertain nᵢ is.

| T (K) | N_c (per cm³) | N_v (per cm³) | E_g/2kT | nᵢ (per cm³) | Fermi level above the valence top (eV) |
| --- | --- | --- | --- | --- | --- |
| 300 | 3.01×10¹⁸ | 7.13×10¹⁹ | 57.46 | 1.62×10⁻⁶ | 1.526 |
| 600 | 9.35×10¹⁸ | 1.85×10²⁰ | 28.73 | 1.38×10⁷ | 1.563 |
| 900 | 2.02×10¹⁹ | 3.23×10²⁰ | 19.15 | 3.88×10¹¹ | 1.593 |

### The Hall effect

With one kind of carrier alone, a Hall measurement gives n/r in place of the carriers' density n. With one time between collisions, the factor r is 1 for a single parabolic band, and departs from it where bands are warped or where light and heavy carriers conduct together. The sums were taken on a mesh of 75×55×27. For each carrier, S is the sum of v²(−∂f/∂E) along an axis, in 1/mₑ, and A is that of the slopes times the band's curvature in the plane of two axes, in 1/mₑ². For a field along axis 3, r₃ = A₁₂/(S₁S₂), and likewise for the others. None is given where the carriers would have to move along an axis with a mass over 3, since they would hop. A time that changes with energy would raise r. The fit and these sums took 3 s on 16 CPUs (AMD EPYC).

For holes, axes 1, 2 and 3 lie along [−1 0 0], [0 1 0] and [1 0 2].

| T (K) | Per cm³ | S₁ | S₂ | S₃ | A₂₃ | A₁₃ | A₁₂ | r₃ |
| --- | --- | --- | --- | --- | --- | --- | --- | --- |
| 300 | 10¹⁷ | 1.407 | 0.5793 | 5.126×10⁻⁴ | 3.511×10⁻⁵ | −1.957×10⁻⁴ | 0.5191 | 0.64 |
| 300 | 10¹⁹ | 1.372 | 0.5853 | 5.044×10⁻⁴ | 3.093×10⁻⁵ | −1.801×10⁻⁴ | 0.5130 | 0.64 |
| 300 | 10²⁰ | 1.118 | 0.6506 | 4.188×10⁻⁴ | −3.873×10⁻⁷ | −6.825×10⁻⁵ | 0.5153 | 0.71 |
| 600 | 10¹⁷ | 1.001 | 0.7326 | 5.018×10⁻⁴ | 1.512×10⁻⁴ | −1.287×10⁻⁴ | 0.6724 | 0.92 |
| 600 | 10¹⁹ | 0.9930 | 0.7358 | 5.017×10⁻⁴ | 1.536×10⁻⁴ | −1.274×10⁻⁴ | 0.6756 | 0.92 |
| 600 | 10²⁰ | 0.9306 | 0.7622 | 5.061×10⁻⁴ | 1.802×10⁻⁴ | −1.225×10⁻⁴ | 0.7077 | 1.00 |
| 900 | 10¹⁷ | 0.8816 | 0.7382 | 6.521×10⁻⁴ | 2.871×10⁻⁴ | −1.302×10⁻⁴ | 0.6958 | 1.07 |
| 900 | 10¹⁹ | 0.8787 | 0.7388 | 6.543×10⁻⁴ | 2.896×10⁻⁴ | −1.301×10⁻⁴ | 0.6969 | 1.07 |
| 900 | 10²⁰ | 0.8558 | 0.7432 | 6.762×10⁻⁴ | 3.132×10⁻⁴ | −1.308×10⁻⁴ | 0.7057 | 1.11 |

For electrons, axes 1, 2 and 3 lie along (−0.95, 0.31, 0.00), [1 2 0] and [1 0 2].

| T (K) | Per cm³ | S₁ | S₂ | S₃ | A₂₃ | A₁₃ | A₁₂ | r₁ | r₂ | r₃ |
| --- | --- | --- | --- | --- | --- | --- | --- | --- | --- | --- |
| 300 | 10¹⁷ | 4.355 | 4.325 | 3.163 | 13.75 | 13.84 | 18.89 | 1.00 | 1.00 | 1.00 |
| 300 | 10¹⁹ | 4.164 | 4.130 | 2.929 | 12.17 | 12.27 | 17.25 | 1.01 | 1.01 | 1.00 |
| 300 | 10²⁰ | 3.101 | 3.215 | 1.359 | 4.533 | 4.344 | 10.05 | 1.04 | 1.03 | 1.01 |
| 600 | 10¹⁷ | 3.924 | 3.928 | 2.620 | 10.64 | 10.68 | 15.70 | 1.03 | 1.04 | 1.02 |
| 600 | 10¹⁹ | 3.784 | 3.801 | 2.442 | 9.651 | 9.669 | 14.69 | 1.04 | 1.05 | 1.02 |
| 600 | 10²⁰ | 2.784 | 2.985 | 1.211 | 4.060 | 3.871 | 8.814 | 1.12 | 1.15 | 1.06 |
| 900 | 10¹⁷ | 3.241 | 3.369 | 1.923 | 7.416 | 7.369 | 11.97 | 1.14 | 1.18 | 1.10 |
| 900 | 10¹⁹ | 3.117 | 3.266 | 1.790 | 6.784 | 6.719 | 11.26 | 1.16 | 1.20 | 1.11 |
| 900 | 10²⁰ | 2.265 | 2.590 | 0.9819 | 3.308 | 3.144 | 7.009 | 1.30 | 1.41 | 1.20 |

### Limits

A mass's error bar is its largest change when a tenth of the k-points is left out of the fit. That covers the sampling alone, and not the functional or the model. Along [1 0 2] the holes' mass is over 3, so their motion that way would be by hopping, and band transport's values along it aren't to be believed. Spin–orbit coupling is left out of S4, though heavy elements make up much of a band edge in the run that relaxed the cell, so that side's mass is uncertain. No Boltzmann mobility is given. It would need the static permittivity and the elastic constants of this cell from DFT. Whether the crystal can be doped is a question for its defects.

## Thermoelectric transport in MgAlAt5 (S4)

The bands are VASP's, in r²SCAN, with a Hubbard U where the polymorph has one.

The values are those of state S4, which stands for the polymorph. The bands, and any rates of scattering, are those of the calculation of the carriers.

### From the bands alone

The Seebeck coefficient S is the mean entropy that a carrier takes with it, over its charge. It depends on how the time between collisions changes with energy, and not on its size, so with few carriers, all of one kind, the bands nearly settle it. Rigid bands are filled to each doping. Two simple models show how much it hangs on the scattering: one time for all carriers, and a rate in proportion to the density of states, as sound waves give. σ/τ is the conductivity for each second of that one time. A mean S is tr(σS)/tr σ, in which each direction counts by its conductivity, so off-diagonal terms can put it outside the three entries shown. The second model's rate can turn the sign of S, which is that model's doing and no prediction. Where heat excites about as many carriers as the doping gives, electrons and holes cancel in S, which then hangs on the gap and on the ratio of their times.

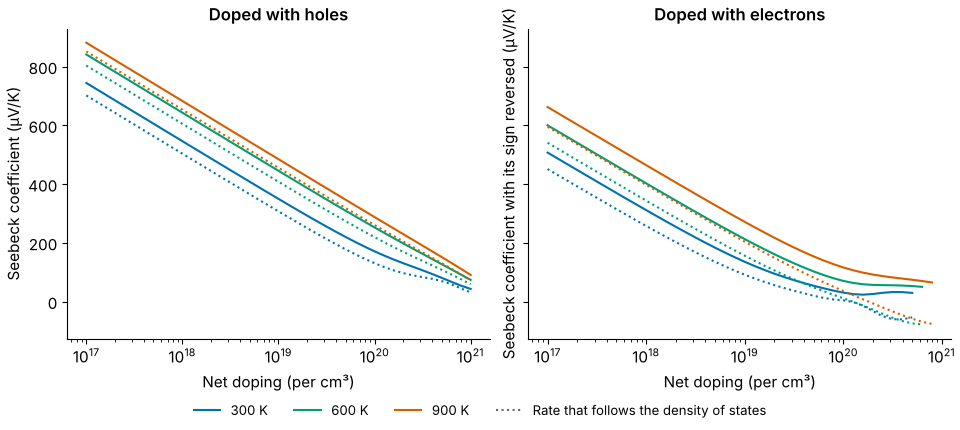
The Seebeck coefficient of MgAlAt5 (S4) from its bands alone, for grains side by side. Solid lines give every carrier the same time between collisions, and dotted ones a rate of scattering in proportion to the density of states.

With holes, BoltzTraP2's sums give the following, with S in μV/K:

| T (K) | Net doping per cm³ | Fermi level into the band (eV) | S xx | S yy | S zz | Mean S | Mean S in the second model | σ/τ (S/(m s)) |
| --- | --- | --- | --- | --- | --- | --- | --- | --- |
| 300 | 10¹⁷ | −0.170 | +719 | +806 | +732 | +744 | +702 | 1.87×10¹⁵ |
| 300 | 3×10¹⁷ | −0.141 | +624 | +711 | +638 | +650 | +607 | 5.60×10¹⁵ |
| 300 | 10¹⁸ | −0.110 | +521 | +607 | +534 | +546 | +503 | 1.86×10¹⁶ |
| 300 | 3×10¹⁸ | −0.081 | +426 | +513 | +440 | +452 | +409 | 5.58×10¹⁶ |
| 300 | 10¹⁹ | −0.049 | +324 | +410 | +336 | +350 | +307 | 1.84×10¹⁷ |
| 300 | 3×10¹⁹ | −0.018 | +232 | +318 | +244 | +259 | +217 | 5.37×10¹⁷ |
| 300 | 10²⁰ | +0.023 | +141 | +222 | +156 | +171 | +131 | 1.66×10¹⁸ |
| 300 | 3×10²⁰ | +0.079 | +88 | +131 | +152 | +109 | +84 | 4.66×10¹⁸ |
| 300 | 10²¹ | +0.202 | +56 | +28 | +75 | +43 | +31 | 1.56×10¹⁹ |
| 600 | 10¹⁷ | −0.389 | +822 | +867 | +890 | +841 | +804 | 1.63×10¹⁵ |
| 600 | 3×10¹⁷ | −0.332 | +728 | +773 | +795 | +747 | +709 | 4.89×10¹⁵ |
| 600 | 10¹⁸ | −0.270 | +624 | +669 | +692 | +643 | +605 | 1.63×10¹⁶ |
| 600 | 3×10¹⁸ | −0.213 | +530 | +574 | +597 | +548 | +511 | 4.88×10¹⁶ |
| 600 | 10¹⁹ | −0.150 | +427 | +470 | +495 | +445 | +408 | 1.62×10¹⁷ |
| 600 | 3×10¹⁹ | −0.091 | +334 | +375 | +403 | +352 | +315 | 4.85×10¹⁷ |
| 600 | 10²⁰ | −0.021 | +238 | +270 | +309 | +252 | +219 | 1.59×10¹⁸ |
| 600 | 3×10²⁰ | +0.057 | +161 | +171 | +232 | +166 | +141 | 4.66×10¹⁸ |
| 600 | 10²¹ | +0.196 | +81 | +65 | +126 | +74 | +59 | 1.48×10¹⁹ |
| 900 | 10¹⁷ | −0.627 | +875 | +889 | +991 | +881 | +852 | 1.52×10¹⁵ |
| 900 | 3×10¹⁷ | −0.541 | +780 | +794 | +896 | +787 | +757 | 4.57×10¹⁵ |
| 900 | 10¹⁸ | −0.448 | +677 | +690 | +792 | +683 | +653 | 1.52×10¹⁶ |
| 900 | 3×10¹⁸ | −0.363 | +582 | +596 | +698 | +588 | +559 | 4.56×10¹⁶ |
| 900 | 10¹⁹ | −0.269 | +479 | +492 | +594 | +485 | +455 | 1.52×10¹⁷ |
| 900 | 3×10¹⁹ | −0.182 | +385 | +397 | +501 | +390 | +362 | 4.55×10¹⁷ |
| 900 | 10²⁰ | −0.082 | +284 | +292 | +401 | +288 | +260 | 1.50×10¹⁸ |
| 900 | 3×10²⁰ | +0.022 | +195 | +194 | +313 | +195 | +171 | 4.41×10¹⁸ |
| 900 | 10²¹ | +0.181 | +97 | +83 | +231 | +90 | +72 | 1.34×10¹⁹ |

With four different tenths of the k-points left out of the fit, the mean S at 300 K and 10¹⁹ holes per cm³ is +350.9, +349.8, +350.4 and +351.8.

With electrons, BoltzTraP2's sums give the following, with S in μV/K:

| T (K) | Net doping per cm³ | Fermi level into the band (eV) | S xx | S yy | S zz | Mean S | Mean S in the second model | σ/τ (S/(m s)) |
| --- | --- | --- | --- | --- | --- | --- | --- | --- |
| 300 | 10¹⁷ | −0.088 | −508 | −509 | −503 | −507 | −451 | 1.11×10¹⁶ |
| 300 | 3×10¹⁷ | −0.059 | −414 | −415 | −409 | −413 | −357 | 3.33×10¹⁶ |
| 300 | 10¹⁸ | −0.026 | −313 | −313 | −307 | −311 | −257 | 1.11×10¹⁷ |
| 300 | 3×10¹⁸ | +0.008 | −223 | −224 | −218 | −222 | −171 | 3.28×10¹⁷ |
| 300 | 10¹⁹ | +0.058 | −137 | −137 | −130 | −135 | −91 | 1.05×10¹⁸ |
| 300 | 3×10¹⁹ | +0.130 | −77 | −79 | −67 | −75 | −39 | 2.90×10¹⁸ |
| 300 | 10²⁰ | +0.264 | −34 | −40 | +1 | −30 | −4 | 7.21×10¹⁸ |
| 300 | 3×10²⁰ | +0.425 | −22 | −44 | −11 | −32 | +59 | 1.26×10¹⁹ |
| 600 | 10¹⁷ | −0.234 | −603 | −607 | −585 | −600 | −541 | 9.84×10¹⁵ |
| 600 | 3×10¹⁷ | −0.177 | −508 | −513 | −490 | −506 | −446 | 2.95×10¹⁶ |
| 600 | 10¹⁸ | −0.114 | −405 | −410 | −387 | −403 | −344 | 9.80×10¹⁶ |
| 600 | 3×10¹⁸ | −0.053 | −313 | −318 | −294 | −310 | −252 | 2.91×10¹⁷ |
| 600 | 10¹⁹ | +0.020 | −215 | −221 | −195 | −213 | −156 | 9.42×10¹⁷ |
| 600 | 3×10¹⁹ | +0.107 | −137 | −145 | −109 | −134 | −79 | 2.60×10¹⁸ |
| 600 | 10²⁰ | +0.243 | −69 | −88 | −27 | −70 | −11 | 6.56×10¹⁸ |
| 600 | 3×10²⁰ | +0.390 | −32 | −82 | −7 | −55 | +52 | 1.17×10¹⁹ |
| 900 | 10¹⁷ | −0.412 | −661 | −680 | −632 | −662 | −595 | 8.01×10¹⁵ |
| 900 | 3×10¹⁷ | −0.326 | −567 | −586 | −537 | −568 | −500 | 2.40×10¹⁶ |
| 900 | 10¹⁸ | −0.232 | −463 | −483 | −434 | −464 | −397 | 7.98×10¹⁶ |
| 900 | 3×10¹⁸ | −0.145 | −370 | −390 | −340 | −371 | −304 | 2.37×10¹⁷ |
| 900 | 10¹⁹ | −0.044 | −270 | −291 | −238 | −271 | −204 | 7.68×10¹⁷ |
| 900 | 3×10¹⁹ | +0.059 | −184 | −210 | −149 | −188 | −118 | 2.12×10¹⁸ |
| 900 | 10²⁰ | +0.198 | −105 | −145 | −63 | −116 | −36 | 5.48×10¹⁸ |
| 900 | 3×10²⁰ | +0.344 | −52 | −118 | −16 | −83 | +31 | 1.04×10¹⁹ |

With four different tenths of the k-points left out of the fit, the mean S at 300 K and 10¹⁹ electrons per cm³ is −136.0, −135.2, −134.9 and −135.9.

### Limits

The error bar on a Seebeck coefficient from the bands alone is its largest change when a tenth of the k-points is left out of the fit. That covers the sampling alone, and not the functional or the model. Along [1 0 2] the holes' mass is over 3, so their motion that way would be by hopping, and band transport's values along it aren't to be believed. Spin–orbit coupling is left out of S4, though heavy elements make up much of a band edge in the run that relaxed the cell, so that side's mass is uncertain. No power factor is given. It would need the static permittivity and the elastic constants of this cell from DFT. The bands are taken as rigid, and as they are at 0 K. Whether the crystal can be doped so far, or survives these temperatures, isn't decided here.
